# Simulated properties of Cs5NaSb2O8, polymorph F2-1

The nominal charges in Cs5NaSb2O8 are Cs +1, Na +1, Sb +5 and O -2. A structure search gave the polymorphs and their orderings their names. “The learned potential” is the interatomic potential of that search. Our DFT code, like VASP, is a plane-wave DFT code. These logs supplement a report on the compound, whose other calculations supply the inputs that aren't derived here.

F2-1, an ordered state, as relaxed in r²SCAN+rVV10 with no U, in fractional coordinates:
P-1; a 10.633, b 10.986, c 14.468, α 106.0, β 104.9, γ 106.6
Cs 2i 0.703 0.701 0.133
Cs 2i 0.335 0.829 0.384
Cs 2i 0.465 0.674 0.869
Cs 2i 0.802 0.606 0.647
Cs 2i 0.179 0.675 0.626
Cs 2i 0.547 0.058 0.878
Cs 2i 0.933 0.441 0.120
Cs 2i 0.079 0.887 0.143
Cs 2i 0.764 0.965 0.395
Cs 2i 0.419 0.401 0.614
Na 2i 0.914 0.927 0.621
Na 2i 0.207 0.215 0.114
Sb 2i 0.555 0.814 0.631
Sb 2i 0.668 0.397 0.861
Sb 2i 0.835 0.075 0.121
Sb 2i 0.954 0.691 0.377
O 2i 0.498 0.258 0.759
O 2i 0.705 0.552 0.823
O 2i 0.812 0.328 0.866
O 2i 0.916 0.396 0.610
O 2i 0.984 0.157 0.660
O 2i 0.218 0.443 0.725
O 2i 0.435 0.630 0.549
O 2i 0.642 0.432 0.988
O 2i 0.926 0.750 0.504
O 2i 0.707 0.164 0.124
O 2i 0.981 0.174 0.087
O 2i 0.911 0.070 0.252
O 2i 0.443 0.919 0.641
O 2i 0.666 0.839 0.765
O 2i 0.678 0.877 0.564
O 2i 0.259 0.106 0.978
Cs has 4 to 8 O at 2.85–3.70 Å (uncounted ones from 3.45); Na has 4 O at 2.22–2.29 Å; Sb has 4 O at 1.88–1.89 Å.
By those neighbours, the Cs polyhedra share corners, edges and faces with one another and form a three-dimensional network; no two Na share an anion; no two Sb share an anion. All the bonds between cations and anions together form a three-dimensional network.

A calculation below may use another cell or other axes, or relax the structure again.

## Charges and bonding of Cs5NaSb2O8 in polymorph F2-1

It is one ordered structure, in space group P-1.

Bader's analysis divides space at the surfaces across which the electron density has no gradient, so that each nucleus has a basin. The basins were found in the density of all electrons, rebuilt from the projector-augmented waves, with the weights of Yu and Trinkle in critic2. The smooth valence density was then added up in them, since a grid can't resolve the cusps at the nuclei.

The cell has 64 atoms, and these vectors in Å, which fix the axes x, y and z and all fractional coordinates: a₁ = (10.6327, 0.0260, -0.0060); a₂ = (-3.1779, 10.5192, -0.0176); a₃ = (-3.6798, -5.2433, 12.9519). The density is that of r²SCAN+rVV10 in VASP at 600 eV, on a 3×3×2 mesh of k-points, and is tabulated on a grid of 180×192×250 points.

```
       N       E                     dE             d eps       ncg     rms          rms(c)
DAV:   1    -0.103826091862E+04   -0.10383E+04   -0.13736E+01 11310   0.216E+01    0.621E+00
DAV:   2    -0.103820884828E+04    0.52070E-01   -0.13878E+00 12870   0.981E+00    0.437E+00
DAV:   3    -0.103820112788E+04    0.77204E-02   -0.48066E-01 13080   0.501E+00    0.198E+00
DAV:   4    -0.103818830951E+04    0.12818E-01   -0.10493E-01 12300   0.245E+00    0.176E+00
DAV:   5    -0.103818996321E+04   -0.16537E-02   -0.97293E-03 12795   0.690E-01    0.936E-01
DAV:   6    -0.103818783852E+04    0.21247E-02   -0.16455E-02 11835   0.885E-01    0.307E-01
DAV:   7    -0.103818811754E+04   -0.27902E-03   -0.29197E-03 11175   0.234E-01    0.214E-01
DAV:   8    -0.103818804430E+04    0.73241E-04   -0.22448E-04  7380   0.162E-01    0.983E-02
DAV:   9    -0.103818800795E+04    0.36350E-04   -0.17199E-04  7425   0.107E-01    0.168E-02
DAV:  10    -0.103818802185E+04   -0.13896E-04   -0.10051E-04  7110   0.581E-02
   1 F= -.10381880E+04 E0= -.10381880E+04  d E =-.303952E-18
```

This is critic2's table, with the atoms in order of atomic number. Volumes are in bohr³, each of 0.14818 Å³. The last column has the valence electrons in each basin, and the columns cp, ncp and mult, which label the sites, aren't used. Nor are Pop and Lap, the sums of the whole density and its Laplacian, which the cusps spoil.

```
* Integrated atomic properties
# Integrable properties 1 to 4
# Id   cp   ncp   Name  Z   mult     Volume            Pop             Lap          electrons
  1    1    1      O    8   --   1.34852593E+02  9.30528518E+00 -4.21491468E-01  7.31609623E+00
  2    2    2      O    8   --   1.32144759E+02  9.30282280E+00  2.67137855E-01  7.31481380E+00
  3    3    3      O    8   --   1.30403335E+02  9.30610195E+00  6.31869038E-01  7.31974124E+00
  4    4    4      O    8   --   1.30005038E+02  9.30994375E+00  6.65046945E-01  7.31775211E+00
  5    5    5      O    8   --   1.33168723E+02  9.30409759E+00 -4.23171434E+01  7.31487102E+00
  6    6    6      O    8   --   1.18013457E+02  9.31744854E+00 -1.67617808E+00  7.30420971E+00
  7    7    7      O    8   --   1.23131167E+02  9.28393038E+00 -3.10870250E+00  7.30002982E+00
  8    8    8      O    8   --   1.25095130E+02  9.31866980E+00  7.41511386E+00  7.30379713E+00
  9    9    9      O    8   --   1.32558978E+02  9.31044928E+00  2.73901117E+00  7.30328872E+00
  10   10   7      O    8   --   1.23131167E+02  9.28393038E+00 -3.10870249E+00  7.30002982E+00
  11   11   10     O    8   --   1.25619335E+02  9.32234831E+00  1.16107713E+01  7.31984235E+00
  12   12   11     O    8   --   1.32339871E+02  9.37701577E+00  1.53978702E+00  7.31795280E+00
  13   13   12     O    8   --   1.27777923E+02  9.28778389E+00  2.92769947E+00  7.29145933E+00
  14   14   3      O    8   --   1.30403335E+02  9.30610195E+00  6.31869036E-01  7.31974124E+00
  15   15   1      O    8   --   1.34852593E+02  9.30528518E+00 -4.21491470E-01  7.31609623E+00
  16   16   2      O    8   --   1.32144759E+02  9.30282280E+00  2.67137853E-01  7.31481380E+00
  17   17   13     O    8   --   1.16165981E+02  9.36215391E+00 -2.94450477E+00  7.30680875E+00
  18   18   14     O    8   --   1.41466640E+02  9.30550401E+00 -4.36613063E+00  7.31127150E+00
  19   19   15     O    8   --   1.26266275E+02  9.28592097E+00 -2.31409426E+00  7.30014667E+00
  20   20   12     O    8   --   1.27777923E+02  9.28778389E+00  2.92769948E+00  7.29145933E+00
  21   21   11     O    8   --   1.32339871E+02  9.37701577E+00  1.53978702E+00  7.31795280E+00
  22   22   10     O    8   --   1.25619335E+02  9.32234831E+00  1.16107713E+01  7.31984235E+00
  23   23   16     O    8   --   1.29091060E+02  9.30366060E+00 -7.16980522E-02  7.29959660E+00
  24   24   9      O    8   --   1.32558978E+02  9.31044928E+00  2.73901110E+00  7.30328872E+00
  25   25   8      O    8   --   1.25095130E+02  9.31866980E+00  7.41511386E+00  7.30379713E+00
  26   26   16     O    8   --   1.29091060E+02  9.30366060E+00 -7.16980521E-02  7.29959660E+00
  27   27   6      O    8   --   1.18013457E+02  9.31744854E+00 -1.67617808E+00  7.30420971E+00
  28   28   5      O    8   --   1.33168723E+02  9.30409759E+00 -4.23171434E+01  7.31487102E+00
  29   29   4      O    8   --   1.30005038E+02  9.30994375E+00  6.65046945E-01  7.31775211E+00
  30   30   15     O    8   --   1.26266275E+02  9.28592097E+00 -2.31409426E+00  7.30014667E+00
  31   31   13     O    8   --   1.16165981E+02  9.36215391E+00 -2.94450477E+00  7.30680875E+00
  32   32   14     O    8   --   1.41466640E+02  9.30550401E+00 -4.36613063E+00  7.31127150E+00
  33   33   17     Na   11  --   5.90243901E+01  1.00957927E+01  2.49624290E-01  6.13291393E+00
  34   34   17     Na   11  --   5.90243901E+01  1.00957927E+01  2.49624290E-01  6.13291393E+00
  35   35   18     Na   11  --   5.84140062E+01  1.00814563E+01  4.87826876E-02  6.13131897E+00
  36   36   18     Na   11  --   5.84140062E+01  1.00814563E+01  4.87826877E-02  6.13131897E+00
  37   37   19     Sb   51  --   8.93003471E+01  4.67490218E+01 -3.50095661E+00  1.23263071E+01
  38   38   20     Sb   51  --   8.97181957E+01  5.39730629E+01 -5.45216678E+00  1.23097905E+01
  39   39   20     Sb   51  --   8.97181957E+01  5.39730629E+01 -5.45216678E+00  1.23097905E+01
  40   40   19     Sb   51  --   8.93003471E+01  4.67490218E+01 -3.50095661E+00  1.23263071E+01
  41   41   21     Sb   51  --   8.93267323E+01  4.66943589E+01 -1.25363567E+00  1.23242631E+01
  42   42   22     Sb   51  --   9.20587749E+01  4.81323179E+01 -1.38665967E+00  1.23290834E+01
  43   43   22     Sb   51  --   9.20587749E+01  4.81323179E+01 -1.38665967E+00  1.23290834E+01
  44   44   21     Sb   51  --   8.93267323E+01  4.66943589E+01 -1.25363567E+00  1.23242631E+01
  45   45   23     Cs   55  --   2.39176062E+02  5.24776665E+01  6.14212368E-01  8.15465195E+00
  46   46   24     Cs   55  --   2.19421103E+02  5.29614676E+01  1.76991483E+01  8.16359106E+00
  47   47   25     Cs   55  --   2.23937431E+02  5.58051327E+01  3.70300300E+00  8.13598432E+00
  48   48   26     Cs   55  --   2.29054035E+02  5.24901926E+01  2.09494010E-01  8.14178281E+00
  49   49   24     Cs   55  --   2.19421103E+02  5.29614676E+01  1.76991483E+01  8.16359106E+00
  50   50   27     Cs   55  --   2.35064229E+02  8.67452164E+01  2.45814523E+00  8.15618787E+00
  51   51   28     Cs   55  --   2.47930852E+02  5.25323426E+01 -6.16564094E+00  8.15137230E+00
  52   52   25     Cs   55  --   2.23937431E+02  5.58051327E+01  3.70300300E+00  8.13598432E+00
  53   53   29     Cs   55  --   2.37859684E+02  5.24771568E+01  4.95862149E-01  8.15411300E+00
  54   54   26     Cs   55  --   2.29054035E+02  5.24901926E+01  2.09494011E-01  8.14178281E+00
  55   55   28     Cs   55  --   2.47930852E+02  5.25323426E+01 -6.16564094E+00  8.15137230E+00
  56   56   30     Cs   55  --   2.48376391E+02  5.30584776E+01  1.04480988E+00  8.14927225E+00
  57   57   31     Cs   55  --   2.39870455E+02  5.26351413E+01  1.38028443E+01  8.13698024E+00
  58   58   32     Cs   55  --   2.30507487E+02  5.57694683E+01  6.85663999E+00  8.16071065E+00
  59   59   29     Cs   55  --   2.37859684E+02  5.24771568E+01  4.95862141E-01  8.15411300E+00
  60   60   23     Cs   55  --   2.39176062E+02  5.24776665E+01  6.14212446E-01  8.15465195E+00
  61   61   32     Cs   55  --   2.30507487E+02  5.57694683E+01  6.85663999E+00  8.16071065E+00
  62   62   30     Cs   55  --   2.48376391E+02  5.30584776E+01  1.04480988E+00  8.14927225E+00
  63   63   27     Cs   55  --   2.35064229E+02  8.67452164E+01  2.45814527E+00  8.15618787E+00
  64   64   31     Cs   55  --   2.39870455E+02  5.26351413E+01  1.38028443E+01  8.13698024E+00
------------------------------------------------------------------------------------------------
  Sum                            9.77428088E+03  1.86336282E+03 -6.58371135E-11  5.20000002E+02
```

critic2 took 29.4 s, reading the grids included, with 16 threads (Intel(R) Xeon(R) Processor).

The basins hold 520.000 of the cell's 520 valence electrons, and fill 1448.40 of its 1448.40 Å³. An atom's charge is the valence count that the calculation gives it, less the electrons N in its basin. Its radius is that of a sphere of the basin's volume.

| Site | Atoms | Fractional position | Valence | N | Charge (e) | Volume (Å³) | Radius (Å) |
| --- | --- | --- | --- | --- | --- | --- | --- |
| Cs1 | 2 | 0.049 0.559 0.378 | 9 | 8.155 | +0.845 | 35.44 | 2.04 |
| Cs2 | 2 | 0.919 0.901 0.113 | 9 | 8.164 | +0.836 | 32.51 | 1.98 |
| Cs3 | 2 | 0.034 0.824 0.632 | 9 | 8.136 | +0.864 | 33.18 | 1.99 |
| Cs4 | 2 | 0.263 0.464 0.895 | 9 | 8.142 | +0.858 | 33.94 | 2.01 |
| Cs5 | 2 | 0.834 0.328 0.884 | 9 | 8.156 | +0.844 | 34.83 | 2.03 |
| Cs6 | 2 | 0.431 0.940 0.620 | 9 | 8.151 | +0.849 | 36.74 | 2.06 |
| Cs7 | 2 | 0.680 0.176 0.127 | 9 | 8.154 | +0.846 | 35.25 | 2.03 |
| Cs8 | 2 | 0.578 0.385 0.642 | 9 | 8.149 | +0.851 | 36.81 | 2.06 |
| Cs9 | 2 | 0.699 0.895 0.853 | 9 | 8.137 | +0.863 | 35.55 | 2.04 |
| Cs10 | 2 | 0.201 0.199 0.633 | 9 | 8.161 | +0.839 | 34.16 | 2.01 |
| Na1 | 2 | 0.705 0.714 0.614 | 7 | 6.133 | +0.867 | 8.75 | 1.28 |
| Na2 | 2 | 0.415 0.428 0.121 | 7 | 6.131 | +0.869 | 8.66 | 1.27 |
| Sb1 | 2 | 0.944 0.685 0.869 | 15 | 12.326 | +2.674 | 13.23 | 1.47 |
| Sb2 | 2 | 0.334 0.574 0.621 | 15 | 12.310 | +2.690 | 13.29 | 1.47 |
| Sb3 | 2 | 0.453 0.190 0.878 | 15 | 12.324 | +2.676 | 13.24 | 1.47 |
| Sb4 | 2 | 0.832 0.102 0.640 | 15 | 12.329 | +2.671 | 13.64 | 1.48 |
| O1 | 2 | 0.480 0.675 0.588 | 6 | 7.316 | -1.316 | 19.98 | 1.68 |
| O2 | 2 | 0.408 0.566 0.751 | 6 | 7.315 | -1.315 | 19.58 | 1.67 |
| O3 | 2 | 0.243 0.393 0.521 | 6 | 7.320 | -1.320 | 19.32 | 1.66 |
| O4 | 2 | 0.424 0.248 0.004 | 6 | 7.318 | -1.318 | 19.26 | 1.66 |
| O5 | 2 | 0.513 0.342 0.840 | 6 | 7.315 | -1.315 | 19.73 | 1.68 |
| O6 | 2 | 0.282 0.055 0.775 | 6 | 7.304 | -1.304 | 17.49 | 1.61 |
| O7 | 2 | 0.057 0.581 0.858 | 6 | 7.300 | -1.300 | 18.25 | 1.63 |
| O8 | 2 | 0.204 0.660 0.623 | 6 | 7.304 | -1.304 | 18.54 | 1.64 |
| O9 | 2 | 0.313 0.830 0.368 | 6 | 7.303 | -1.303 | 19.64 | 1.67 |
| O10 | 2 | 0.179 0.381 0.066 | 6 | 7.320 | -1.320 | 18.61 | 1.64 |
| O11 | 2 | 0.166 0.338 0.265 | 6 | 7.318 | -1.318 | 19.61 | 1.67 |
| O12 | 2 | 0.937 0.131 0.048 | 6 | 7.292 | -1.292 | 18.93 | 1.65 |
| O13 | 2 | 0.001 0.240 0.744 | 6 | 7.307 | -1.307 | 17.21 | 1.60 |
| O14 | 2 | 0.793 0.946 0.674 | 6 | 7.311 | -1.311 | 20.96 | 1.71 |
| O15 | 2 | 0.863 0.073 0.514 | 6 | 7.300 | -1.300 | 18.71 | 1.65 |
| O16 | 2 | 0.585 0.106 0.891 | 6 | 7.300 | -1.300 | 19.13 | 1.66 |

For an error bar the charges were found again in r²SCAN with lighter settings: 500 eV, a 1×1×1 mesh, a grid of 150×160×200 points and no rVV10.

```
* Integrated atomic properties
# Integrable properties 1 to 4
# Id   cp   ncp   Name  Z   mult     Volume            Pop             Lap          electrons
  1    1    1      O    8   --   1.34802894E+02  9.35065201E+00 -1.55982246E+00  7.31734022E+00
  2    2    2      O    8   --   1.32001997E+02  9.31068756E+00 -3.07081059E+00  7.31563303E+00
  3    3    3      O    8   --   1.30215478E+02  9.31404095E+00 -1.91789573E-01  7.32062875E+00
  4    4    4      O    8   --   1.29909721E+02  9.33787530E+00  6.25676182E-01  7.31856175E+00
  5    5    5      O    8   --   1.33244372E+02  9.36499008E+00 -6.22015615E-01  7.31687071E+00
  6    6    6      O    8   --   1.17936979E+02  9.31301800E+00  1.40584111E+00  7.30478879E+00
  7    7    7      O    8   --   1.23180135E+02  9.27640222E+00 -2.68878182E+00  7.30153958E+00
  8    8    8      O    8   --   1.25145851E+02  9.28378358E+00 -1.28408975E+00  7.30553670E+00
  9    9    9      O    8   --   1.32541615E+02  9.29991529E+00 -7.00819190E-01  7.30482668E+00
  10   10   7      O    8   --   1.23180135E+02  9.27640222E+00 -2.68878182E+00  7.30153958E+00
  11   11   10     O    8   --   1.25575257E+02  9.41342763E+00 -1.48650631E+00  7.32108189E+00
  12   12   11     O    8   --   1.32300665E+02  9.43075079E+00 -2.79097511E-01  7.31904138E+00
  13   13   12     O    8   --   1.27845286E+02  9.26413009E+00  3.37328631E+00  7.29307465E+00
  14   14   3      O    8   --   1.30215478E+02  9.31404095E+00 -1.91789572E-01  7.32062875E+00
  15   15   1      O    8   --   1.34802894E+02  9.35065201E+00 -1.55982246E+00  7.31734022E+00
  16   16   2      O    8   --   1.32001997E+02  9.31068756E+00 -3.07081059E+00  7.31563303E+00
  17   17   13     O    8   --   1.16078289E+02  9.28784631E+00  4.10235945E-01  7.30753323E+00
  18   18   14     O    8   --   1.41515135E+02  9.34599883E+00 -2.02834832E+00  7.31242780E+00
  19   19   15     O    8   --   1.26051711E+02  9.28065444E+00  6.67400510E+00  7.30022003E+00
  20   20   12     O    8   --   1.27845286E+02  9.26413009E+00  3.37328631E+00  7.29307465E+00
  21   21   11     O    8   --   1.32300665E+02  9.43075079E+00 -2.79097512E-01  7.31904138E+00
  22   22   10     O    8   --   1.25575257E+02  9.41342763E+00 -1.48650631E+00  7.32108189E+00
  23   23   16     O    8   --   1.29141201E+02  9.28372183E+00  2.21120758E-01  7.30095772E+00
  24   24   9      O    8   --   1.32541615E+02  9.29991529E+00 -7.00819190E-01  7.30482668E+00
  25   25   8      O    8   --   1.25145851E+02  9.28378358E+00 -1.28408975E+00  7.30553670E+00
  26   26   16     O    8   --   1.29141201E+02  9.28372183E+00  2.21120758E-01  7.30095772E+00
  27   27   6      O    8   --   1.17936979E+02  9.31301800E+00  1.40584111E+00  7.30478879E+00
  28   28   5      O    8   --   1.33244372E+02  9.36499008E+00 -6.22015615E-01  7.31687071E+00
  29   29   4      O    8   --   1.29909721E+02  9.33787530E+00  6.25676182E-01  7.31856175E+00
  30   30   15     O    8   --   1.26051711E+02  9.28065444E+00  6.67400510E+00  7.30022003E+00
  31   31   13     O    8   --   1.16078289E+02  9.28784631E+00  4.10235946E-01  7.30753323E+00
  32   32   14     O    8   --   1.41515135E+02  9.34599883E+00 -2.02834832E+00  7.31242780E+00
  33   33   17     Na   11  --   5.92655430E+01  1.00544544E+01  1.21900001E-01  6.13315693E+00
  34   34   17     Na   11  --   5.92655430E+01  1.00544544E+01  1.21900000E-01  6.13315693E+00
  35   35   18     Na   11  --   5.86009407E+01  1.00749232E+01  7.84083052E-02  6.13136301E+00
  36   36   18     Na   11  --   5.86009407E+01  1.00749232E+01  7.84083052E-02  6.13136301E+00
  37   37   19     Sb   51  --   8.93174500E+01  4.66997308E+01  1.61900270E+00  1.23274645E+01
  38   38   20     Sb   51  --   8.98329929E+01  4.74591033E+01  2.66392963E+00  1.23110105E+01
  39   39   20     Sb   51  --   8.98329929E+01  4.74591033E+01  2.66392963E+00  1.23110105E+01
  40   40   19     Sb   51  --   8.93174500E+01  4.66997308E+01  1.61900270E+00  1.23274645E+01
  41   41   21     Sb   51  --   8.95231837E+01  4.65198102E+01 -4.04697380E-02  1.23263427E+01
  42   42   22     Sb   51  --   9.21920605E+01  4.69064366E+01 -3.05295219E+00  1.23310358E+01
  43   43   22     Sb   51  --   9.21920605E+01  4.69064366E+01 -3.05295219E+00  1.23310358E+01
  44   44   21     Sb   51  --   8.95231837E+01  4.65198102E+01 -4.04697379E-02  1.23263427E+01
  45   45   23     Cs   55  --   2.39172918E+02  5.19461583E+01 -1.03159870E+00  8.15145965E+00
  46   46   24     Cs   55  --   2.19467989E+02  5.23175911E+01 -2.14146951E+00  8.16237558E+00
  47   47   25     Cs   55  --   2.23865274E+02  5.25573482E+01 -8.87263074E-01  8.13447419E+00
  48   48   26     Cs   55  --   2.29044959E+02  5.24120475E+01  3.05672922E+00  8.13994905E+00
  49   49   24     Cs   55  --   2.19467989E+02  5.23175911E+01 -2.14146951E+00  8.16237558E+00
  50   50   27     Cs   55  --   2.34919350E+02  5.25822950E+01 -6.44466269E-01  8.15251505E+00
  51   51   28     Cs   55  --   2.47903893E+02  5.24770667E+01  1.55873965E+00  8.14814701E+00
  52   52   25     Cs   55  --   2.23865274E+02  5.25573482E+01 -8.87263074E-01  8.13447419E+00
  53   53   29     Cs   55  --   2.37787821E+02  5.35715654E+01 -1.97070423E+00  8.15034713E+00
  54   54   26     Cs   55  --   2.29044959E+02  5.24120475E+01  3.05672922E+00  8.13994905E+00
  55   55   28     Cs   55  --   2.47903893E+02  5.24770667E+01  1.55873965E+00  8.14814701E+00
  56   56   30     Cs   55  --   2.48360286E+02  5.20125942E+01  9.46389532E-01  8.14662209E+00
  57   57   31     Cs   55  --   2.39880488E+02  5.22806843E+01 -7.64701480E-01  8.13456527E+00
  58   58   32     Cs   55  --   2.30518704E+02  5.22360300E+01  1.69044189E+00  8.15910946E+00
  59   59   29     Cs   55  --   2.37787821E+02  5.35715654E+01 -1.97070423E+00  8.15034713E+00
  60   60   23     Cs   55  --   2.39172918E+02  5.19461583E+01 -1.03159870E+00  8.15145965E+00
  61   61   32     Cs   55  --   2.30518704E+02  5.22360300E+01  1.69044189E+00  8.15910946E+00
  62   62   30     Cs   55  --   2.48360286E+02  5.20125942E+01  9.46389532E-01  8.14662209E+00
  63   63   27     Cs   55  --   2.34919350E+02  5.25822950E+01 -6.44466265E-01  8.15251505E+00
  64   64   31     Cs   55  --   2.39880488E+02  5.22806843E+01 -7.64701483E-01  8.13456527E+00
------------------------------------------------------------------------------------------------
  Sum                            9.77428088E+03  1.76253147E+03 -6.06181771E-14  5.20000002E+02
```

critic2 took 11.6 s, reading the grids included, with 16 threads (Intel(R) Xeon(R) Processor).

Then they were found with those settings in the hybrid HSE06.

```
       N       E                     dE             d eps       ncg     rms          rms(c)
DAV:   1    -0.423710661180E+03   -0.42371E+03   -0.94420E+00   780   0.154E+01    0.492E+01
DAV:   2    -0.423829271235E+03   -0.11861E+00   -0.77799E-01  1080   0.293E+00    0.443E+01
DAV:   3    -0.423831391704E+03   -0.21205E-02   -0.39023E-02  1140   0.699E-01    0.356E+01
DAV:   4    -0.423828933113E+03    0.24586E-02   -0.35589E-03   660   0.231E-01    0.274E+01
DAV:   5    -0.423827506549E+03    0.14266E-02   -0.12850E-03   480   0.190E-01    0.209E+01
DAV:   6    -0.423826894856E+03    0.61169E-03   -0.96986E-04   480   0.321E-01    0.159E+01
DAV:   7    -0.423826694148E+03    0.20071E-03   -0.11110E-03   480   0.246E-01    0.121E+01
DAV:   8    -0.423826703299E+03   -0.91510E-05   -0.97952E-04   480   0.404E-01    0.926E+00
DAV:   9    -0.423826811301E+03   -0.10800E-03   -0.11044E-03   480   0.249E-01    0.712E+00
DAV:  10    -0.423826943000E+03   -0.13170E-03   -0.86740E-04   480   0.427E-01    0.548E+00
DAV:  11    -0.423827087045E+03   -0.14404E-03   -0.97814E-04   480   0.222E-01    0.427E+00
DAV:  12    -0.423827205130E+03   -0.11809E-03   -0.68625E-04   480   0.393E-01    0.331E+00
DAV:  13    -0.423827314587E+03   -0.10946E-03   -0.72423E-04   480   0.182E-01    0.259E+00
DAV:  14    -0.423827386793E+03   -0.72206E-04   -0.42277E-04   480   0.307E-01
   1 F= -.42382739E+03 E0= -.42382739E+03  d E =-.630183E-23
```

```
* Integrated atomic properties
# Integrable properties 1 to 4
# Id   cp   ncp   Name  Z   mult     Volume            Pop             Lap          electrons
  1    1    1      O    8   --   1.35131335E+02  9.35990237E+00 -1.40109694E+00  7.32674820E+00
  2    2    2      O    8   --   1.32380361E+02  9.32103321E+00 -2.79357129E+00  7.32587104E+00
  3    3    3      O    8   --   1.30518060E+02  9.32402496E+00 -1.45540522E-01  7.33055103E+00
  4    4    4      O    8   --   1.30281552E+02  9.34838303E+00  6.39930249E-01  7.32879670E+00
  5    5    5      O    8   --   1.33636397E+02  9.37518024E+00 -6.57787182E-01  7.32691311E+00
  6    6    6      O    8   --   1.18478030E+02  9.32602894E+00  1.34113816E+00  7.31750897E+00
  7    7    7      O    8   --   1.23725704E+02  9.28912612E+00 -2.58718379E+00  7.31399548E+00
  8    8    8      O    8   --   1.25690821E+02  9.29612796E+00 -1.16848887E+00  7.31779064E+00
  9    9    9      O    8   --   1.33086678E+02  9.31256564E+00 -7.20971911E-01  7.31739466E+00
  10   10   7      O    8   --   1.23725666E+02  9.28912364E+00 -2.58730633E+00  7.31399341E+00
  11   11   10     O    8   --   1.25897470E+02  9.42364582E+00 -1.37415405E+00  7.33107281E+00
  12   12   11     O    8   --   1.32730579E+02  9.44129607E+00 -4.96766603E-01  7.32948382E+00
  13   13   12     O    8   --   1.28357384E+02  9.27671670E+00  3.30567722E+00  7.30532664E+00
  14   14   3      O    8   --   1.30517844E+02  9.32402617E+00 -1.45520806E-01  7.33055112E+00
  15   15   1      O    8   --   1.35131093E+02  9.35990406E+00 -1.40091256E+00  7.32674913E+00
  16   16   2      O    8   --   1.32380533E+02  9.32103398E+00 -2.79347826E+00  7.32587179E+00
  17   17   13     O    8   --   1.16605829E+02  9.30104636E+00  3.83057343E-01  7.32035879E+00
  18   18   14     O    8   --   1.41909656E+02  9.35607551E+00 -1.92118421E+00  7.32246988E+00
  19   19   15     O    8   --   1.26581184E+02  9.29338562E+00  6.53455557E+00  7.31271908E+00
  20   20   12     O    8   --   1.28357526E+02  9.27671994E+00  3.30575605E+00  7.30533002E+00
  21   21   11     O    8   --   1.32730579E+02  9.44129833E+00 -4.96838537E-01  7.32948468E+00
  22   22   10     O    8   --   1.25897731E+02  9.42364553E+00 -1.37424012E+00  7.33107287E+00
  23   23   16     O    8   --   1.29683467E+02  9.29625364E+00  2.35656569E-01  7.31328451E+00
  24   24   9      O    8   --   1.33086489E+02  9.31256529E+00 -7.21028888E-01  7.31739357E+00
  25   25   8      O    8   --   1.25690662E+02  9.29612732E+00 -1.16856607E+00  7.31779110E+00
  26   26   16     O    8   --   1.29683448E+02  9.29625326E+00  2.35632213E-01  7.31328358E+00
  27   27   6      O    8   --   1.18478019E+02  9.32602677E+00  1.34103865E+00  7.31750659E+00
  28   28   5      O    8   --   1.33636535E+02  9.37517934E+00 -6.57680877E-01  7.32691245E+00
  29   29   4      O    8   --   1.30281464E+02  9.34838009E+00  6.39754794E-01  7.32879386E+00
  30   30   15     O    8   --   1.26581122E+02  9.29338371E+00  6.53457671E+00  7.31271750E+00
  31   31   13     O    8   --   1.16605818E+02  9.30104513E+00  3.82983605E-01  7.32035627E+00
  32   32   14     O    8   --   1.41909407E+02  9.35607215E+00 -1.92113679E+00  7.32246816E+00
  33   33   17     Na   11  --   5.94613858E+01  1.00555866E+01  1.59820955E-01  6.13430295E+00
  34   34   17     Na   11  --   5.94614108E+01  1.00555868E+01  1.59799979E-01  6.13430265E+00
  35   35   18     Na   11  --   5.88272232E+01  1.00762128E+01  4.06131482E-02  6.13259096E+00
  36   36   18     Na   11  --   5.88272013E+01  1.00762141E+01  4.06033130E-02  6.13259147E+00
  37   37   19     Sb   51  --   8.80914207E+01  4.66739192E+01  1.37602253E+00  1.23017966E+01
  38   38   20     Sb   51  --   8.86011202E+01  4.74342177E+01  2.48198130E+00  1.22863226E+01
  39   39   20     Sb   51  --   8.86014202E+01  4.74342161E+01  2.48199990E+00  1.22863194E+01
  40   40   19     Sb   51  --   8.80915460E+01  4.66739332E+01  1.37600261E+00  1.23018017E+01
  41   41   21     Sb   51  --   8.82690741E+01  4.64935702E+01 -3.58453849E-02  1.23002730E+01
  42   42   22     Sb   51  --   9.07792465E+01  4.68799558E+01 -3.04944944E+00  1.23048104E+01
  43   43   22     Sb   51  --   9.07792826E+01  4.68799684E+01 -3.04948418E+00  1.23048147E+01
  44   44   21     Sb   51  --   8.82689619E+01  4.64935768E+01 -3.58878743E-02  1.23002780E+01
  45   45   23     Cs   55  --   2.39035337E+02  5.19370793E+01 -1.44075198E+00  8.14284522E+00
  46   46   24     Cs   55  --   2.18986579E+02  5.23094581E+01 -2.16747339E+00  8.15392020E+00
  47   47   25     Cs   55  --   2.23535881E+02  5.25509353E+01 -7.77368030E-01  8.12780326E+00
  48   48   26     Cs   55  --   2.28743515E+02  5.24043638E+01  2.55468610E+00  8.13221020E+00
  49   49   24     Cs   55  --   2.18986342E+02  5.23094693E+01 -2.16748740E+00  8.15391894E+00
  50   50   27     Cs   55  --   2.34678889E+02  5.25732008E+01 -4.18064438E-01  8.14369258E+00
  51   51   28     Cs   55  --   2.47785073E+02  5.24687226E+01  1.41215663E+00  8.14047832E+00
  52   52   25     Cs   55  --   2.23535552E+02  5.25509464E+01 -7.77445749E-01  8.12780196E+00
  53   53   29     Cs   55  --   2.37545724E+02  5.35627027E+01 -1.77817884E+00  8.14166878E+00
  54   54   26     Cs   55  --   2.28742794E+02  5.24043659E+01  2.55483076E+00  8.13220992E+00
  55   55   28     Cs   55  --   2.47784954E+02  5.24687223E+01  1.41209819E+00  8.14047806E+00
  56   56   30     Cs   55  --   2.48270479E+02  5.20040205E+01  1.06200954E+00  8.13887929E+00
  57   57   31     Cs   55  --   2.39674829E+02  5.22730737E+01 -4.56890084E-01  8.12719959E+00
  58   58   32     Cs   55  --   2.30160914E+02  5.22277913E+01  1.86330194E+00  8.15092223E+00
  59   59   29     Cs   55  --   2.37545690E+02  5.35627110E+01 -1.77820385E+00  8.14166839E+00
  60   60   23     Cs   55  --   2.39035606E+02  5.19370833E+01 -1.44054865E+00  8.14284542E+00
  61   61   32     Cs   55  --   2.30161223E+02  5.22277896E+01  1.86294337E+00  8.15092192E+00
  62   62   30     Cs   55  --   2.48269853E+02  5.20040322E+01  1.06255036E+00  8.13887737E+00
  63   63   27     Cs   55  --   2.34678862E+02  5.25732006E+01 -4.18083053E-01  8.14369417E+00
  64   64   31     Cs   55  --   2.39675046E+02  5.22730751E+01 -4.56560821E-01  8.12719992E+00
------------------------------------------------------------------------------------------------
  Sum                            9.77428088E+03  1.76253128E+03  6.73117118E-12  5.20000002E+02
```

The error bar is the root of the sum of the squares of the two changes in each element's mean. It covers the settings and the choice between these two functionals, and not the choice of how to divide space.

| Element | First run (e) | Lighter settings (e) | HSE06 (e) | ± |
| --- | --- | --- | --- | --- |
| Cs | +0.850 | +0.852 | +0.860 | 0.008 |
| Na | +0.868 | +0.868 | +0.867 | 0.001 |
| Sb | +2.678 | +2.676 | +2.702 | 0.026 |
| O | -1.309 | -1.310 | -1.321 | 0.011 |

Hirshfeld's rule divides space otherwise. It shares the density at each point among the atoms in proportion to their free, neutral densities, and usually gives smaller charges. Here it was applied to the smooth valence density of the first run.

```
* Integrated atomic properties
# Integrable properties 1 to 4
# Id   cp   ncp   Name  Z   mult     Volume            Pop             Lap          electrons
  1    1    1      O    8   --   7.27032196E+01  8.40790476E+00 -2.17206078E+00  6.41336012E+00
  2    2    2      O    8   --   7.26637764E+01  8.39774247E+00 -2.19544411E+00  6.40450699E+00
  3    3    3      O    8   --   7.14967587E+01  8.40469722E+00 -2.21438450E+00  6.41305923E+00
  4    4    4      O    8   --   7.22808998E+01  8.40277175E+00 -2.21775005E+00  6.40547965E+00
  5    5    5      O    8   --   7.32698063E+01  8.39752936E+00 -2.20945153E+00  6.40318633E+00
  6    6    6      O    8   --   7.02785126E+01  8.44953226E+00 -2.20924751E+00  6.43063499E+00
  7    7    7      O    8   --   7.20292735E+01  8.41630675E+00 -2.18815573E+00  6.42680580E+00
  8    8    8      O    8   --   7.26198096E+01  8.45027816E+00 -2.18324433E+00  6.42989757E+00
  9    9    9      O    8   --   7.50646733E+01  8.44932279E+00 -2.15661865E+00  6.43673811E+00
  10   10   7      O    8   --   7.20292735E+01  8.41630675E+00 -2.18815573E+00  6.42680580E+00
  11   11   10     O    8   --   7.08084846E+01  8.41709415E+00 -2.22964163E+00  6.40949587E+00
  12   12   11     O    8   --   7.23874097E+01  8.47152148E+00 -2.21078115E+00  6.40724008E+00
  13   13   12     O    8   --   7.31883638E+01  8.41853346E+00 -2.18449080E+00  6.41666055E+00
  14   14   3      O    8   --   7.14967587E+01  8.40469722E+00 -2.21438450E+00  6.41305923E+00
  15   15   1      O    8   --   7.27032196E+01  8.40790476E+00 -2.17206078E+00  6.41336012E+00
  16   16   2      O    8   --   7.26637764E+01  8.39774247E+00 -2.19544411E+00  6.40450699E+00
  17   17   13     O    8   --   7.01636397E+01  8.49612423E+00 -2.20888097E+00  6.43530087E+00
  18   18   14     O    8   --   7.37706526E+01  8.40212831E+00 -2.19450000E+00  6.40268273E+00
  19   19   15     O    8   --   7.20798034E+01  8.41483375E+00 -2.19511127E+00  6.42346674E+00
  20   20   12     O    8   --   7.31883638E+01  8.41853346E+00 -2.18449080E+00  6.41666055E+00
  21   21   11     O    8   --   7.23874097E+01  8.47152148E+00 -2.21078115E+00  6.40724008E+00
  22   22   10     O    8   --   7.08084846E+01  8.41709415E+00 -2.22964163E+00  6.40949587E+00
  23   23   16     O    8   --   7.39893391E+01  8.43822020E+00 -2.17139203E+00  6.42865033E+00
  24   24   9      O    8   --   7.50646733E+01  8.44932279E+00 -2.15661865E+00  6.43673811E+00
  25   25   8      O    8   --   7.26198096E+01  8.45027816E+00 -2.18324433E+00  6.42989757E+00
  26   26   16     O    8   --   7.39893391E+01  8.43822020E+00 -2.17139203E+00  6.42865033E+00
  27   27   6      O    8   --   7.02785126E+01  8.44953226E+00 -2.20924751E+00  6.43063499E+00
  28   28   5      O    8   --   7.32698063E+01  8.39752936E+00 -2.20945153E+00  6.40318633E+00
  29   29   4      O    8   --   7.22808998E+01  8.40277175E+00 -2.21775005E+00  6.40547965E+00
  30   30   15     O    8   --   7.20798034E+01  8.41483375E+00 -2.19511127E+00  6.42346674E+00
  31   31   13     O    8   --   7.01636397E+01  8.49612423E+00 -2.20888097E+00  6.43530087E+00
  32   32   14     O    8   --   7.37706526E+01  8.40212831E+00 -2.19450000E+00  6.40268273E+00
  33   33   17     Na   11  --   1.28365339E+02  1.07466032E+01  1.38427637E+00  6.77766191E+00
  34   34   17     Na   11  --   1.28365339E+02  1.07466032E+01  1.38427637E+00  6.77766191E+00
  35   35   18     Na   11  --   1.21012401E+02  1.07414877E+01  1.38521496E+00  6.78442045E+00
  36   36   18     Na   11  --   1.21012401E+02  1.07414877E+01  1.38521496E+00  6.78442045E+00
  37   37   19     Sb   51  --   1.80606008E+02  4.87909859E+01  4.04069251E+00  1.43977203E+01
  38   38   20     Sb   51  --   1.84455457E+02  5.60182118E+01  4.03155903E+00  1.43843642E+01
  39   39   20     Sb   51  --   1.84455457E+02  5.60182118E+01  4.03155903E+00  1.43843642E+01
  40   40   19     Sb   51  --   1.80606008E+02  4.87909859E+01  4.04069251E+00  1.43977203E+01
  41   41   21     Sb   51  --   1.81235829E+02  4.87416723E+01  4.05734836E+00  1.44009852E+01
  42   42   22     Sb   51  --   1.83928344E+02  5.01769891E+01  4.05313865E+00  1.44028089E+01
  43   43   22     Sb   51  --   1.83928344E+02  5.01769891E+01  4.05313865E+00  1.44028089E+01
  44   44   21     Sb   51  --   1.81235829E+02  4.87416723E+01  4.05734836E+00  1.44009852E+01
  45   45   23     Cs   55  --   2.75495408E+02  5.29368377E+01  1.54458743E+00  8.61064696E+00
  46   46   24     Cs   55  --   2.62219725E+02  5.34654439E+01  1.72513621E+00  8.66512602E+00
  47   47   25     Cs   55  --   2.67816505E+02  5.62952069E+01  1.72270194E+00  8.62571980E+00
  48   48   26     Cs   55  --   2.65857668E+02  5.29463734E+01  1.68341277E+00  8.59808907E+00
  49   49   24     Cs   55  --   2.62219725E+02  5.34654439E+01  1.72513621E+00  8.66512602E+00
  50   50   27     Cs   55  --   2.73441285E+02  8.72157528E+01  1.54749644E+00  8.62352904E+00
  51   51   28     Cs   55  --   2.90825314E+02  5.30055154E+01  1.57892746E+00  8.62156683E+00
  52   52   25     Cs   55  --   2.67816505E+02  5.62952069E+01  1.72270194E+00  8.62571980E+00
  53   53   29     Cs   55  --   2.77217348E+02  5.29474837E+01  1.56691570E+00  8.62125319E+00
  54   54   26     Cs   55  --   2.65857668E+02  5.29463734E+01  1.68341277E+00  8.59808907E+00
  55   55   28     Cs   55  --   2.90825314E+02  5.30055154E+01  1.57892746E+00  8.62156683E+00
  56   56   30     Cs   55  --   2.85103656E+02  5.34850027E+01  1.58409385E+00  8.57562837E+00
  57   57   31     Cs   55  --   2.79212969E+02  5.30798472E+01  1.59020668E+00  8.58104720E+00
  58   58   32     Cs   55  --   2.71552760E+02  5.62534546E+01  1.64544668E+00  8.64226780E+00
  59   59   29     Cs   55  --   2.77217348E+02  5.29474837E+01  1.56691570E+00  8.62125319E+00
  60   60   23     Cs   55  --   2.75495408E+02  5.29368377E+01  1.54458743E+00  8.61064696E+00
  61   61   32     Cs   55  --   2.71552760E+02  5.62534546E+01  1.64544667E+00  8.64226780E+00
  62   62   30     Cs   55  --   2.85103656E+02  5.34850027E+01  1.58409385E+00  8.57562837E+00
  63   63   27     Cs   55  --   2.73441285E+02  8.72157528E+01  1.54749645E+00  8.62352904E+00
  64   64   31     Cs   55  --   2.79212969E+02  5.30798472E+01  1.59020668E+00  8.58104720E+00
------------------------------------------------------------------------------------------------
  Sum                            9.77428088E+03  1.86336282E+03  1.49182000E-09  5.20000002E+02
```

critic2 took 82.5 s, reading the grids included, with 16 threads (Intel(R) Xeon(R) Processor).

| Element | Valence | Mean N | Hirshfeld charge (e) | Bader charge (e) |
| --- | --- | --- | --- | --- |
| Cs | 9 | 8.616 | +0.384 | +0.850 |
| Na | 7 | 6.781 | +0.219 | +0.868 |
| Sb | 15 | 14.396 | +0.604 | +2.678 |
| O | 6 | 6.418 | -0.418 | -1.309 |

The nominal charges are oxidation states that were assumed with the composition, and not calculated, so they need not be this structure's. Against them the mean Bader charges are Cs +0.85 for +1 (85%), Na +0.87 for +1 (87%), Sb +2.68 for +5 (54%) and O -1.31 for -2 (65%).

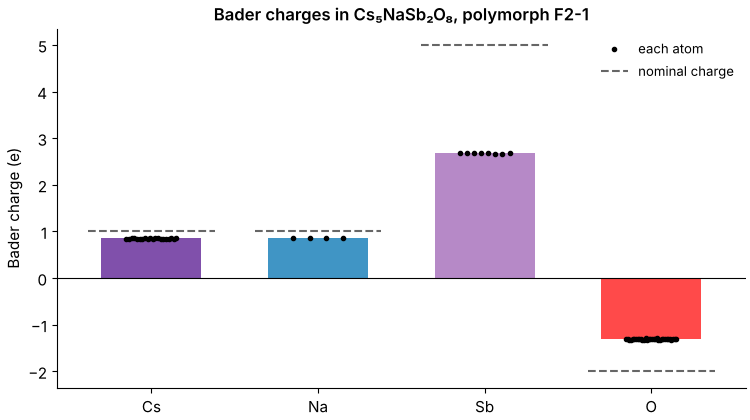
The Bader charge of each atom (dots) and each element's mean (bars), with the assumed nominal charges (dashed).

Neighbours are pairs with no third atom in the sphere that they span, and within 1.2 times either atom's nearest distance, with each distance scaled by the two covalent radii. A contact with under a fifth of the density of the densest one between the same elements is left out, as is one whose line dips twice. Along each pair's straight line the density of all electrons was interpolated, and its least value found. That lies close to the bond critical point of an unbent bond. It is low where closed shells touch, and higher where electrons are shared. Its place divides the distance into two radii.

| Pair | Distance (Å) | In the cell | Least density (e/Å³) | First radius (Å) | Second radius (Å) |
| --- | --- | --- | --- | --- | --- |
| Sb1–O12 | 1.883 | 2 | 1.043 | 0.96 | 0.92 |
| Sb2–O1 | 1.883 | 2 | 1.043 | 0.96 | 0.92 |
| Sb1–O7 | 1.884 | 2 | 1.044 | 0.96 | 0.92 |
| Sb2–O2 | 1.884 | 2 | 1.043 | 0.96 | 0.92 |
| Sb3–O6 | 1.884 | 2 | 1.043 | 0.96 | 0.92 |
| Sb4–O15 | 1.885 | 2 | 1.039 | 0.96 | 0.92 |
| Sb2–O8 | 1.887 | 2 | 1.038 | 0.96 | 0.92 |
| Sb3–O16 | 1.887 | 2 | 1.039 | 0.96 | 0.92 |
| Sb2–O3 | 1.888 | 2 | 1.032 | 0.96 | 0.93 |
| Sb4–O14 | 1.889 | 2 | 1.032 | 0.96 | 0.93 |
| Sb1–O11 | 1.890 | 2 | 1.027 | 0.96 | 0.93 |
| Sb3–O5 | 1.890 | 2 | 1.030 | 0.96 | 0.93 |
| Sb3–O4 | 1.891 | 2 | 1.029 | 0.96 | 0.93 |
| Sb4–O13 | 1.891 | 2 | 1.027 | 0.96 | 0.93 |
| Sb4–O9 | 1.891 | 2 | 1.029 | 0.96 | 0.93 |
| Sb1–O10 | 1.893 | 2 | 1.023 | 0.97 | 0.93 |
| Na1–O1 | 2.214 | 2 | 0.185 | 1.00 | 1.22 |
| Na2–O2 | 2.240 | 2 | 0.170 | 1.03 | 1.21 |
| Na1–O11 | 2.255 | 2 | 0.162 | 1.04 | 1.22 |
| Na1–O14 | 2.256 | 2 | 0.164 | 1.02 | 1.24 |
| Na2–O4 | 2.268 | 2 | 0.160 | 1.02 | 1.25 |
| Na1–O3 | 2.275 | 2 | 0.162 | 1.02 | 1.25 |
| Na2–O5 | 2.275 | 2 | 0.156 | 1.02 | 1.25 |
| Na2–O10 | 2.279 | 2 | 0.162 | 1.03 | 1.25 |
| Cs4–O7 | 2.855 | 2 | 0.146 | 1.57 | 1.28 |
| Cs3–O6 | 2.856 | 2 | 0.147 | 1.57 | 1.29 |
| Cs9–O16 | 2.896 | 2 | 0.135 | 1.59 | 1.30 |
| Cs3–O8 | 2.900 | 2 | 0.134 | 1.59 | 1.30 |
| Cs8–O9 | 2.900 | 2 | 0.136 | 1.59 | 1.30 |
| Cs2–O12 | 2.901 | 2 | 0.143 | 1.60 | 1.31 |
| Cs10–O15 | 2.912 | 2 | 0.140 | 1.60 | 1.31 |
| Cs4–O13 | 2.934 | 2 | 0.125 | 1.61 | 1.32 |
| Cs3–O15 | 2.949 | 2 | 0.124 | 1.62 | 1.33 |
| Cs3–O3 | 2.997 | 2 | 0.117 | 1.65 | 1.35 |
| Cs10–O3 | 3.007 | 2 | 0.122 | 1.65 | 1.35 |
| Cs2–O13 | 3.011 | 2 | 0.123 | 1.66 | 1.35 |
| Cs10–O6 | 3.024 | 2 | 0.119 | 1.63 | 1.39 |
| Cs6–O1 | 3.032 | 2 | 0.115 | 1.64 | 1.39 |
| Cs10–O13 | 3.042 | 2 | 0.116 | 1.64 | 1.40 |
| Cs1–O8 | 3.049 | 2 | 0.113 | 1.65 | 1.40 |
| Cs2–O6 | 3.054 | 2 | 0.113 | 1.65 | 1.40 |
| Cs6–O9 | 3.065 | 2 | 0.107 | 1.66 | 1.41 |
| Cs1–O7 | 3.066 | 2 | 0.108 | 1.66 | 1.41 |
| Cs8–O1 | 3.073 | 2 | 0.104 | 1.66 | 1.41 |
| Cs7–O16 | 3.082 | 2 | 0.106 | 1.66 | 1.42 |
| Cs8–O11 | 3.096 | 2 | 0.102 | 1.67 | 1.42 |
| Cs5–O16 | 3.097 | 2 | 0.103 | 1.67 | 1.42 |
| Cs2–O12 | 3.100 | 2 | 0.104 | 1.67 | 1.43 |
| Cs4–O10 | 3.104 | 2 | 0.092 | 1.71 | 1.40 |
| Cs9–O12 | 3.105 | 2 | 0.090 | 1.71 | 1.40 |
| Cs2–O10 | 3.121 | 2 | 0.100 | 1.69 | 1.44 |
| Cs9–O14 | 3.127 | 2 | 0.092 | 1.72 | 1.41 |
| Cs5–O10 | 3.131 | 2 | 0.097 | 1.69 | 1.44 |
| Cs4–O2 | 3.134 | 2 | 0.091 | 1.72 | 1.41 |
| Cs5–O13 | 3.151 | 2 | 0.096 | 1.70 | 1.45 |
| Cs7–O7 | 3.171 | 2 | 0.092 | 1.71 | 1.46 |
| Cs6–O15 | 3.175 | 2 | 0.090 | 1.71 | 1.46 |
| Cs1–O8 | 3.211 | 2 | 0.086 | 1.73 | 1.48 |
| Cs8–O5 | 3.226 | 2 | 0.076 | 1.77 | 1.45 |
| Cs9–O4 | 3.233 | 2 | 0.075 | 1.78 | 1.45 |
| Cs10–O15 | 3.234 | 2 | 0.082 | 1.75 | 1.49 |
| Cs1–O13 | 3.243 | 2 | 0.083 | 1.75 | 1.49 |
| Cs6–O6 | 3.250 | 2 | 0.080 | 1.76 | 1.49 |
| Cs6–O9 | 3.264 | 2 | 0.077 | 1.76 | 1.50 |
| Cs7–O4 | 3.271 | 2 | 0.075 | 1.77 | 1.50 |
| Cs1–O11 | 3.275 | 2 | 0.075 | 1.77 | 1.51 |
| Cs7–O8 | 3.275 | 2 | 0.076 | 1.77 | 1.51 |
| Cs2–O4 | 3.277 | 2 | 0.076 | 1.77 | 1.51 |
| Cs5–O9 | 3.281 | 2 | 0.077 | 1.77 | 1.51 |
| Cs5–O7 | 3.281 | 2 | 0.075 | 1.77 | 1.51 |
| Cs3–O11 | 3.300 | 2 | 0.071 | 1.78 | 1.52 |
| Cs7–O6 | 3.308 | 2 | 0.073 | 1.79 | 1.52 |
| Cs2–O14 | 3.320 | 2 | 0.070 | 1.79 | 1.53 |
| Cs3–O14 | 3.324 | 2 | 0.070 | 1.79 | 1.53 |
| Cs7–O12 | 3.324 | 2 | 0.069 | 1.79 | 1.53 |
| Cs6–O8 | 3.344 | 2 | 0.067 | 1.81 | 1.54 |
| Cs5–O5 | 3.358 | 2 | 0.065 | 1.81 | 1.54 |
| Cs5–O7 | 3.361 | 2 | 0.068 | 1.81 | 1.55 |
| Cs8–O2 | 3.386 | 2 | 0.067 | 1.83 | 1.56 |
| Cs7–O2 | 3.412 | 2 | 0.058 | 1.84 | 1.57 |
| Cs1–Sb4 | 3.670 | 2 | 0.060 | 1.87 | 1.80 |
| Cs8–Sb2 | 3.758 | 2 | 0.052 | 1.92 | 1.84 |
| Cs5–Sb1 | 3.802 | 2 | 0.048 | 1.94 | 1.86 |
| Cs9–Sb1 | 3.954 | 2 | 0.039 | 2.02 | 1.94 |
| Cs10–Cs4 | 3.849 | 2 | 0.043 | 1.92 | 1.92 |
| Cs2–Cs9 | 3.855 | 2 | 0.043 | 1.93 | 1.93 |
| Cs2–Cs9 | 3.868 | 2 | 0.041 | 1.93 | 1.93 |
| Cs2–Cs3 | 3.871 | 2 | 0.042 | 1.94 | 1.94 |
| Cs2–Cs4 | 3.881 | 2 | 0.041 | 1.94 | 1.94 |
| Cs10–Cs8 | 3.881 | 2 | 0.042 | 1.94 | 1.94 |
| Cs10–Cs3 | 3.890 | 2 | 0.040 | 1.95 | 1.95 |
| Cs4–Cs7 | 3.936 | 2 | 0.035 | 1.97 | 1.97 |
| Cs1–Cs8 | 3.939 | 2 | 0.036 | 1.97 | 1.97 |
| Cs4–Cs5 | 3.939 | 2 | 0.036 | 1.97 | 1.97 |
| Cs7–Cs9 | 3.975 | 2 | 0.033 | 1.99 | 1.99 |
| Cs10–Cs3 | 3.988 | 2 | 0.033 | 1.99 | 1.99 |
| Cs3–Cs7 | 4.002 | 2 | 0.032 | 2.00 | 2.00 |
| Cs1–Cs3 | 4.006 | 2 | 0.031 | 2.00 | 2.00 |
| Cs6–Cs9 | 4.062 | 2 | 0.028 | 2.03 | 2.03 |
| Cs1–Cs3 | 4.082 | 2 | 0.027 | 2.04 | 2.04 |
| Cs3–Cs6 | 4.111 | 2 | 0.026 | 2.06 | 2.06 |
| Cs2–Cs5 | 4.133 | 2 | 0.026 | 2.07 | 2.07 |
| Cs5–Cs5 | 4.155 | 1 | 0.024 | 2.08 | 2.08 |
| Cs5–Cs8 | 4.163 | 2 | 0.023 | 2.08 | 2.08 |
| Cs10–Cs6 | 4.251 | 2 | 0.022 | 2.13 | 2.13 |
| Cs1–Cs10 | 4.266 | 2 | 0.021 | 2.13 | 2.13 |
| Cs1–Cs1 | 4.350 | 1 | 0.019 | 2.17 | 2.17 |
| Cs7–Cs7 | 4.418 | 1 | 0.016 | 2.21 | 2.21 |
| Cs6–Cs6 | 4.457 | 1 | 0.017 | 2.23 | 2.23 |
| Cs6–Cs7 | 4.514 | 2 | 0.015 | 2.26 | 2.26 |
| Cs3–Na1 | 3.277 | 2 | 0.035 | 1.97 | 1.31 |
| Cs4–Na2 | 3.374 | 2 | 0.029 | 2.02 | 1.35 |
| Cs8–Na2 | 3.434 | 2 | 0.025 | 2.06 | 1.37 |
| Cs4–Na2 | 3.439 | 2 | 0.026 | 2.06 | 1.38 |
| Cs9–Na1 | 3.508 | 2 | 0.023 | 2.10 | 1.40 |
| Cs9–Na2 | 3.563 | 2 | 0.020 | 2.14 | 1.43 |
| Cs8–Na1 | 3.657 | 2 | 0.020 | 2.19 | 1.46 |
| Cs8–Na1 | 3.757 | 2 | 0.021 | 2.22 | 1.54 |

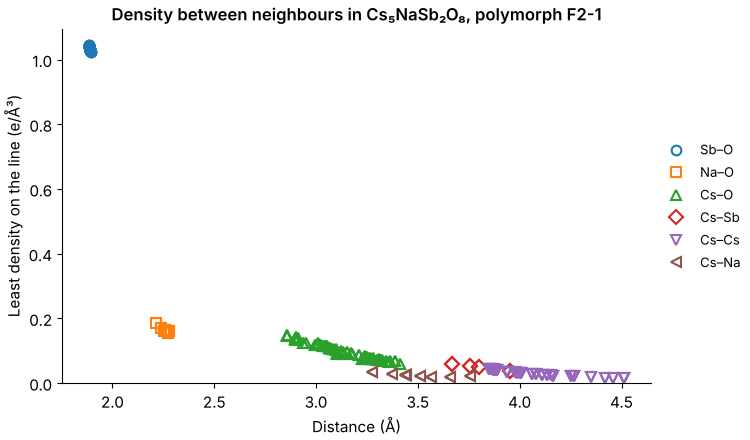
The least electron density on the straight line between each pair of neighbours, against their distance.

This is the density in e/Å³ along the densest contact of each pair of elements, against the share of the way from the first atom to the second.

| Share | Sb–O, 1.88 Å | Na–O, 2.21 Å | Cs–O, 2.86 Å | Cs–Sb, 3.67 Å | Cs–Cs, 3.85 Å | Cs–Na, 3.28 Å |
| --- | --- | --- | --- | --- | --- | --- |
| 0.15 | 41.2 | 12.7 | 21.3 | 6.94 | 5.51 | 11.9 |
| 0.20 | 26.8 | 5.51 | 5.79 | 2.06 | 1.79 | 3.12 |
| 0.25 | 15.5 | 2.31 | 2.25 | 1.06 | 0.927 | 1.49 |
| 0.30 | 7.61 | 0.977 | 1.29 | 0.567 | 0.469 | 0.867 |
| 0.35 | 3.64 | 0.442 | 0.799 | 0.285 | 0.224 | 0.485 |
| 0.40 | 1.93 | 0.239 | 0.479 | 0.143 | 0.106 | 0.26 |
| 0.45 | 1.25 | 0.185 | 0.284 | 0.0805 | 0.0562 | 0.137 |
| 0.50 | 1.05 | 0.213 | 0.182 | 0.0607 | 0.0435 | 0.0739 |
| 0.55 | 1.09 | 0.31 | 0.147 | 0.0669 | 0.0582 | 0.0445 |
| 0.60 | 1.32 | 0.491 | 0.176 | 0.0961 | 0.11 | 0.0348 |
| 0.65 | 1.72 | 0.815 | 0.28 | 0.158 | 0.231 | 0.0443 |
| 0.70 | 2.35 | 1.38 | 0.515 | 0.29 | 0.479 | 0.0995 |
| 0.75 | 3.27 | 2.33 | 1.02 | 0.658 | 0.938 | 0.303 |
| 0.80 | 4.5 | 3.82 | 2.04 | 2.08 | 1.79 | 1.04 |
| 0.85 | 6.09 | 5.84 | 3.89 | 8.57 | 5.51 | 3.76 |

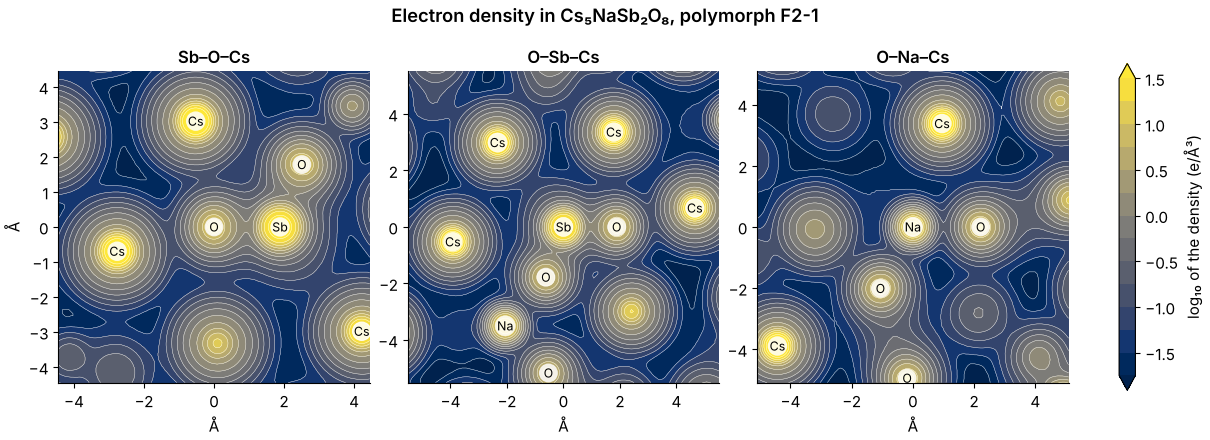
The density of all electrons in planes through Sb–O–Cs, O–Sb–Cs and O–Na–Cs, with contours a quarter of a decade apart. Atoms within 0.35 Å of a plane are labelled.

The electron localisation function, ELF, is near 1 where electrons pair, 0.5 in a uniform gas, and near 0 between closed shells. It was found from the smooth valence orbitals on a grid of 64×70×90 points, so it is only qualitative near a nucleus, and means nothing inside the cores. These are its values along the same lines.

| Share | Sb–O | Na–O | Cs–O | Cs–Sb | Cs–Cs | Cs–Na |
| --- | --- | --- | --- | --- | --- | --- |
| 0.25 | 0.04 | 0.30 | 0.88 | 0.90 | 0.90 | 0.90 |
| 0.30 | 0.10 | 0.30 | 0.90 | 0.86 | 0.86 | 0.90 |
| 0.35 | 0.19 | 0.15 | 0.87 | 0.73 | 0.73 | 0.86 |
| 0.40 | 0.28 | 0.06 | 0.78 | 0.37 | 0.36 | 0.76 |
| 0.45 | 0.35 | 0.02 | 0.49 | 0.08 | 0.06 | 0.53 |
| 0.50 | 0.42 | 0.13 | 0.15 | 0.03 | 0.02 | 0.19 |
| 0.55 | 0.53 | 0.43 | 0.06 | 0.05 | 0.06 | 0.03 |
| 0.60 | 0.65 | 0.69 | 0.11 | 0.12 | 0.41 | 0.01 |
| 0.65 | 0.74 | 0.82 | 0.37 | 0.18 | 0.76 | 0.01 |
| 0.70 | 0.76 | 0.85 | 0.66 | 0.24 | 0.87 | 0.05 |
| 0.75 | 0.72 | 0.85 | 0.79 | 0.33 | 0.91 | 0.24 |

| Pair | Mean ELF where the density is least |
| --- | --- |
| Sb–O | 0.43 |
| Na–O | 0.03 |
| Cs–O | 0.05 |
| Cs–Sb | 0.03 |
| Cs–Cs | 0.01 |
| Cs–Na | 0.01 |

Its maxima above 0.6 that lie over 0.45 Å from every nucleus mark bonding pairs, lone pairs, or the closed outer shell of an anion or a cation. One this close to a heavy atom can lie inside its core. In a void with almost no density the function is unreliable. Those over 0.5 Å beyond the nearest atom's covalent radius aren't listed. This is the highest beside each site.

| Nearest site | ELF | Fractional position | Distance (Å) | Next nearest | Its distance (Å) |
| --- | --- | --- | --- | --- | --- |
| Cs10 | 0.92 | 0.156 0.129 0.644 | 0.87 | O6 | 2.48 |
| Cs2 | 0.92 | 0.141 0.100 0.944 | 0.90 | O12 | 2.48 |
| Cs8 | 0.92 | 0.359 0.614 0.389 | 0.90 | O9 | 2.63 |
| Cs7 | 0.92 | 0.312 0.757 0.900 | 0.91 | O7 | 2.64 |
| Cs4 | 0.92 | 0.188 0.443 0.911 | 0.88 | O7 | 2.48 |
| Cs5 | 0.92 | 0.812 0.357 0.833 | 0.88 | O9 | 2.76 |
| Cs3 | 0.92 | 0.875 0.143 0.367 | 0.92 | O6 | 2.33 |
| Cs9 | 0.92 | 0.688 0.929 0.911 | 0.87 | O16 | 2.54 |
| Cs6 | 0.91 | 0.656 0.129 0.411 | 0.91 | O8 | 2.62 |
| Cs1 | 0.91 | 0.047 0.486 0.389 | 0.86 | O8 | 2.62 |
| O12 | 0.87 | 0.969 0.100 0.033 | 0.59 | Sb1 | 2.16 |
| O16 | 0.87 | 0.641 0.143 0.922 | 0.59 | Sb3 | 2.19 |
| O15 | 0.87 | 0.812 0.029 0.478 | 0.61 | Sb4 | 2.19 |
| O7 | 0.87 | 0.969 0.471 0.178 | 0.59 | Sb1 | 2.21 |
| O9 | 0.87 | 0.641 0.143 0.644 | 0.60 | Sb4 | 2.22 |
| O14 | 0.87 | 0.266 0.100 0.356 | 0.62 | Na1 | 1.88 |
| O1 | 0.87 | 0.516 0.643 0.578 | 0.61 | Na1 | 1.81 |
| O6 | 0.87 | 0.234 0.071 0.767 | 0.58 | Sb3 | 2.21 |
| O8 | 0.87 | 0.844 0.371 0.367 | 0.61 | Sb2 | 2.18 |
| O13 | 0.87 | 0.984 0.271 0.778 | 0.61 | Sb4 | 2.15 |
| O3 | 0.87 | 0.203 0.357 0.533 | 0.59 | Sb2 | 2.18 |
| O2 | 0.87 | 0.375 0.586 0.778 | 0.62 | Sb2 | 2.15 |
| O5 | 0.87 | 0.547 0.329 0.811 | 0.63 | Sb3 | 2.16 |
| O4 | 0.87 | 0.469 0.300 0.033 | 0.58 | Na2 | 1.94 |
| O11 | 0.87 | 0.875 0.671 0.711 | 0.63 | Sb1 | 2.16 |
| O10 | 0.87 | 0.766 0.571 0.900 | 0.63 | Na2 | 1.87 |

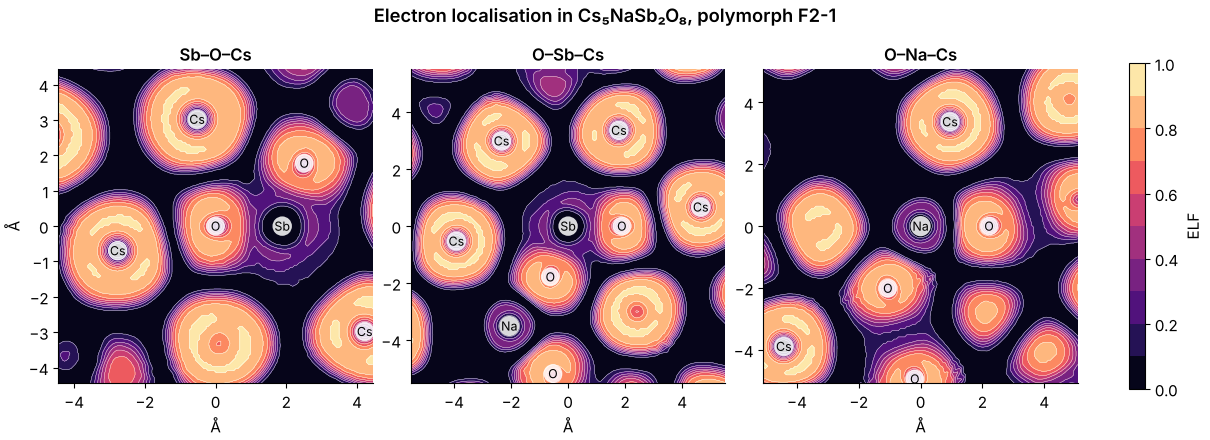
The electron localisation function of the valence electrons in planes through Sb–O–Cs, O–Sb–Cs and O–Na–Cs. Atoms within 0.35 Å of a plane are labelled, and values inside their cores mean nothing. Any specks or ragged edges where the density is low are numerical noise.

VASP averages an electron's electrostatic energy in the smooth density over a small sphere round each nucleus. Between atoms of one element, a lower energy tends to bind the core electrons more tightly. It isn't a core level, which also feels exchange and correlation, and the true shape of the atom's own shells inside its sphere. So calculated core levels can split by more or less. These are VASP's values in eV, with the atoms in order of atomic number.

```
 average (electrostatic) potential at core
       1-120.1531       2-120.1342       3-120.1928       4-120.1490       5-120.1800
       6-120.0687       7-120.0681       8-120.1326       9-120.0646      10-120.0681
      11-120.1799      12-120.2108      13-120.0913      14-120.1928      15-120.1531
      16-120.1342      17-119.9651      18-120.1646      19-120.0613      20-120.0913
      21-120.2108      22-120.1799      23-120.0892      24-120.0646      25-120.1326
      26-120.0892      27-120.0687      28-120.1800      29-120.1490      30-120.0613
      31-119.9651      32-120.1646      33 -49.4484      34 -49.4484      35 -49.6649
      36 -49.6649      37 -89.2774      38 -89.2867      39 -89.2867      40 -89.2774
      41 -89.2586      42 -89.2162      43 -89.2162      44 -89.2586      45 -75.0648
      46 -74.5604      47 -74.7960      48 -75.0374      49 -74.5604      50 -74.8699
      51 -74.7673      52 -74.7960      53 -74.9454      54 -75.0374      55 -74.7673
      56 -75.2049      57 -75.2112      58 -74.7613      59 -74.9454      60 -75.0648
      61 -74.7613      62 -75.2049      63 -74.8699      64 -75.2112
```

| Site | Energy at the core (eV) | Below the element's mean (eV) | Madelung potential of the Bader charges (V) | Of the nominal charges (V) |
| --- | --- | --- | --- | --- |
| Cs1 | -75.065 | +0.14 | -6.72 | -8.11 |
| Cs2 | -74.560 | -0.36 | -7.34 | -9.59 |
| Cs3 | -74.796 | -0.13 | -8.11 | -11.06 |
| Cs4 | -75.037 | +0.12 | -7.58 | -10.19 |
| Cs5 | -74.870 | -0.05 | -6.85 | -8.13 |
| Cs6 | -74.767 | -0.15 | -7.06 | -8.62 |
| Cs7 | -74.945 | +0.02 | -6.83 | -8.41 |
| Cs8 | -75.205 | +0.28 | -6.86 | -8.86 |
| Cs9 | -75.211 | +0.29 | -7.27 | -9.63 |
| Cs10 | -74.761 | -0.16 | -7.23 | -9.43 |
| Na1 | -49.448 | -0.11 | -11.59 | -15.87 |
| Na2 | -49.665 | +0.11 | -11.25 | -15.49 |
| Sb1 | -89.277 | +0.02 | -27.76 | -47.86 |
| Sb2 | -89.287 | +0.03 | -27.92 | -47.94 |
| Sb3 | -89.259 | 0.00 | -27.71 | -47.76 |
| Sb4 | -89.216 | -0.04 | -27.80 | -47.81 |
| O1 | -120.153 | +0.03 | +14.45 | +23.39 |
| O2 | -120.134 | +0.02 | +14.24 | +22.94 |
| O3 | -120.193 | +0.07 | +14.46 | +23.21 |
| O4 | -120.149 | +0.03 | +14.27 | +22.96 |
| O5 | -120.180 | +0.06 | +14.31 | +23.15 |
| O6 | -120.069 | -0.05 | +14.12 | +23.26 |
| O7 | -120.068 | -0.05 | +13.85 | +23.18 |
| O8 | -120.133 | +0.01 | +14.10 | +23.31 |
| O9 | -120.065 | -0.05 | +14.09 | +23.68 |
| O10 | -120.180 | +0.06 | +14.36 | +23.16 |
| O11 | -120.211 | +0.09 | +14.37 | +23.20 |
| O12 | -120.091 | -0.03 | +13.77 | +22.92 |
| O13 | -119.965 | -0.15 | +13.94 | +23.11 |
| O14 | -120.165 | +0.05 | +14.10 | +22.94 |
| O15 | -120.061 | -0.06 | +13.73 | +22.79 |
| O16 | -120.089 | -0.03 | +14.04 | +23.47 |

The Madelung potentials are Ewald sums over point charges at the other nuclei. A higher one binds electrons more tightly, but it leaves out the atom's own charge and the shapes of its neighbours, so it need not follow small shifts. Their energy, E = ½ Σ qV, is -10.54 eV per atom with the Bader charges and -28.46 with the nominal ones.

## Thermal expansion and heat capacity of polymorph F2-1

The phonons here are calculated in the learned interatomic potential that was used for the structure search.

A harmonic crystal doesn't expand. A real one does because its frequencies change with strain, so that straining it can lower the phonons' free energy at the cost of some elastic energy. Two routes are taken. The first expands to first order about the static structure, which gives every direction. The second finds the least of the free energy over several volumes, which also gives the bulk modulus against temperature, but it keeps the static shape of the cell at each volume. Neither includes the change of frequency that the phonons' own amplitudes bring.

### Polymorph F2-1

The structure (P-1, 64 atoms) was taken from DFT and relaxed again in the learned potential, since phonons need a structure at rest in the forces that are used. Its volume went from 22.631 to 22.576 Å³ per atom, a change of −0.2%, and the furthest that an atom moved within the cell was 0.062 Å. The conventional cell is then a = 10.628, b = 10.993 and c = 14.410 Å, with α = 105.8°, β = 104.7° and γ = 106.9°.

The force constants come from moving each of the 64 atoms of the primitive cell by ±0.02 Å along three axes, in a supercell of 320 atoms whose shortest repeat is 20.4 Å. On a mesh of 8×6×6 wave vectors, which avoids Γ, the frequencies reach 23.23 THz and average 7.17 THz. As interpolated, the lowest is imaginary, at 0.10i THz, and the 0.01% of the modes that are imaginary or under 0.1 THz are left out of every sum.



The mesh's modes are spread as follows, per atom of the crystal. Each mode is divided among the elements by their shares of its kinetic energy.

| Frequency (THz) | All | O | Na | Sb | Cs |
| --- | --- | --- | --- | --- | --- |
| 0.00 to 0.77 | 0.0589 | 0.0114 | 0.0009 | 0.0092 | 0.0373 |
| 0.77 to 1.55 | 0.3694 | 0.0424 | 0.0036 | 0.0353 | 0.2880 |
| 1.55 to 2.32 | 0.4978 | 0.0555 | 0.0044 | 0.0448 | 0.3931 |
| 2.32 to 3.10 | 0.3830 | 0.1354 | 0.0095 | 0.0840 | 0.1541 |
| 3.10 to 3.87 | 0.2528 | 0.1416 | 0.0047 | 0.0603 | 0.0463 |
| 3.87 to 4.65 | 0.1253 | 0.0924 | 0.0030 | 0.0159 | 0.0140 |
| 5.42 to 6.20 | 0.0625 | 0.0091 | 0.0507 | 0.0018 | 0.0009 |
| 6.20 to 6.97 | 0.1250 | 0.0476 | 0.0718 | 0.0046 | 0.0009 |
| 6.97 to 7.75 | 0.1379 | 0.1265 | 0.0062 | 0.0047 | 0.0005 |
| 7.75 to 8.52 | 0.1419 | 0.1144 | 0.0139 | 0.0131 | 0.0005 |
| 8.52 to 9.29 | 0.1908 | 0.1502 | 0.0082 | 0.0316 | 0.0008 |
| 9.29 to 10.07 | 0.1035 | 0.0851 | 0.0055 | 0.0124 | 0.0005 |
| 10.07 to 10.84 | 0.0509 | 0.0404 | 0.0046 | 0.0056 | 0.0002 |
| 20.91 to 21.69 | 0.0840 | 0.0730 | 0.0000 | 0.0109 | 0.0000 |
| 21.69 to 22.46 | 0.3133 | 0.2830 | 0.0003 | 0.0299 | 0.0000 |
| 22.46 to 23.24 | 0.1028 | 0.0918 | 0.0002 | 0.0108 | 0.0000 |

#### Heat capacity and entropy

With x = hν/kT, a mode adds k·x²eˣ/(eˣ − 1)² to the heat capacity, k[x/(eˣ − 1) − ln(1 − e⁻ˣ)] to the entropy, and hν/2 + kT ln(1 − e⁻ˣ) to the free energy. These are averaged over the mesh, and given per atom. The mean square frequency is 103.39 THz², which corresponds to a Debye temperature of (h/k)·√(5⟨ν²⟩/3) = 630 K.

| T (K) | Free energy (meV) | Energy (meV) | Entropy (k) | Cv (k) | Cv (J/(g K)) |
| --- | --- | --- | --- | --- | --- |
| 0 | 44.50 | 44.50 | 0.0000 | 0.0000 | 0.0000 |
| 30 | 44.18 | 45.18 | 0.3860 | 0.7025 | 0.0882 |
| 40 | 43.75 | 45.90 | 0.6253 | 0.9628 | 0.1209 |
| 50 | 43.10 | 46.82 | 0.8628 | 1.1654 | 0.1464 |
| 75 | 40.64 | 49.75 | 1.4091 | 1.5283 | 0.1920 |
| 100 | 37.08 | 53.33 | 1.8852 | 1.7800 | 0.2236 |
| 125 | 32.56 | 57.37 | 2.3031 | 1.9632 | 0.2466 |
| 150 | 27.19 | 61.76 | 2.6738 | 2.1023 | 0.2641 |
| 200 | 14.26 | 71.28 | 3.3083 | 2.3062 | 0.2897 |
| 250 | −1.17 | 81.55 | 3.8396 | 2.4535 | 0.3082 |
| 300 | −18.72 | 92.37 | 4.2972 | 2.5641 | 0.3221 |
| 350 | −38.12 | 103.61 | 4.6990 | 2.6478 | 0.3326 |
| 400 | −59.15 | 115.16 | 5.0569 | 2.7116 | 0.3406 |
| 450 | −81.64 | 126.95 | 5.3793 | 2.7607 | 0.3468 |
| 500 | −105.46 | 138.93 | 5.6722 | 2.7989 | 0.3516 |
| 600 | −156.62 | 163.30 | 6.1877 | 2.8532 | 0.3584 |
| 700 | −211.90 | 188.05 | 6.6303 | 2.8887 | 0.3629 |
| 800 | −270.74 | 213.06 | 7.0178 | 2.9129 | 0.3659 |
| 900 | −332.72 | 238.24 | 7.3619 | 2.9302 | 0.3681 |
| 1000 | −397.52 | 263.55 | 7.6713 | 2.9428 | 0.3697 |

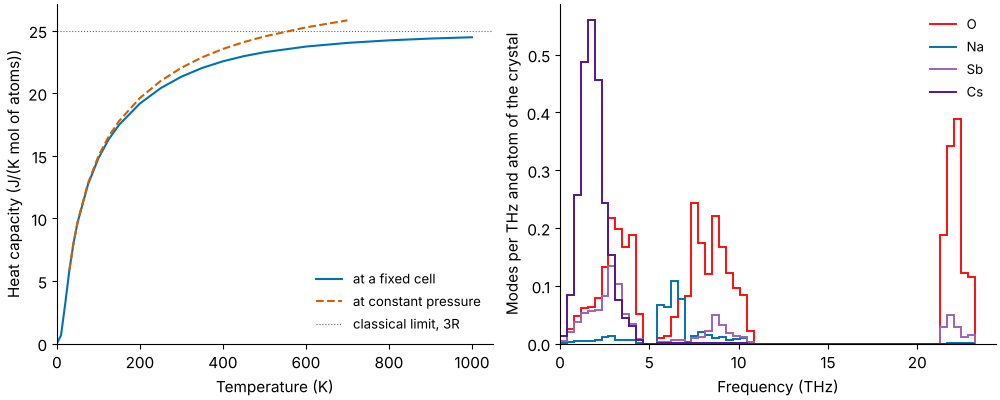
The lattice's heat capacity in F2-1 (left), and the density of the phonons from which it comes, divided among the elements by their shares of each mode's kinetic energy (right). The curve at constant pressure ends before the strain from warming passes 1.7% in the mean or 3% in one direction.

#### Stiffness

The cell was strained by ±0.6% in each of the six Voigt directions, with shears as engineering strains, and its atoms were relaxed each time. x, y and z are the Cartesian axes in which the conventional cell's unit vectors are a = (1.000, 0.000, 0.000), b = (−0.291, 0.957, 0.000), c = (−0.254, −0.361, 0.897). Stresses are in GPa, and positive in tension.

| Strain | xx | yy | zz | yz | xz | xy | Energy (meV/atom) | Largest shift (Å) |
| --- | --- | --- | --- | --- | --- | --- | --- | --- |
| +xx | 0.277 | 0.154 | 0.118 | 0.000 | 0.017 | 0.022 | 0.118 | 0.025 |
| −xx | −0.289 | −0.160 | −0.121 | −0.001 | −0.016 | −0.022 | 0.121 | 0.024 |
| +yy | 0.152 | 0.296 | 0.135 | 0.008 | −0.015 | 0.002 | 0.126 | 0.034 |
| −yy | −0.161 | −0.300 | −0.142 | −0.009 | 0.018 | −0.006 | 0.127 | 0.037 |
| +zz | 0.117 | 0.135 | 0.339 | −0.008 | 0.012 | −0.021 | 0.144 | 0.017 |
| −zz | −0.121 | −0.143 | −0.352 | 0.009 | −0.014 | 0.022 | 0.147 | 0.018 |
| +yz | 0.000 | 0.008 | −0.009 | 0.072 | −0.018 | 0.002 | 0.030 | 0.018 |
| −yz | 0.000 | −0.009 | 0.008 | −0.071 | 0.019 | −0.002 | 0.030 | 0.019 |
| +xz | 0.016 | −0.017 | 0.013 | −0.018 | 0.062 | 0.012 | 0.026 | 0.023 |
| −xz | −0.016 | 0.016 | −0.013 | 0.018 | −0.063 | −0.013 | 0.026 | 0.022 |
| +xy | 0.021 | 0.004 | −0.022 | 0.002 | 0.013 | 0.079 | 0.033 | 0.019 |
| −xy | −0.023 | −0.004 | 0.021 | −0.002 | −0.012 | −0.078 | 0.033 | 0.018 |

Each column of the stiffness is the difference between two such stresses over 0.012. So C₁₁ = (0.277 − (−0.289))/0.012 = 47.2 GPa. Making the matrix symmetric and giving it the relaxed structure's symmetry changes no entry by more than 0.1 GPa.

| C (GPa) | xx | yy | zz | yz | xz | xy |
| --- | --- | --- | --- | --- | --- | --- |
| xx | 47.2 | 26.1 | 19.9 | 0.0 | 2.7 | 3.7 |
| yy | 26.1 | 49.7 | 23.1 | 1.4 | −2.8 | 0.7 |
| zz | 19.9 | 23.1 | 57.5 | −1.4 | 2.2 | −3.6 |
| yz | 0.0 | 1.4 | −1.4 | 11.9 | −3.0 | 0.4 |
| xz | 2.7 | −2.8 | 2.2 | −3.0 | 10.5 | 2.1 |
| xy | 3.7 | 0.7 | −3.6 | 0.4 | 2.1 | 13.1 |

Its least eigenvalue is 7.0 GPa, so it resists every strain. Its inverse is the compliance S, and one over the sum of S's upper left nine entries is the static bulk modulus under even pressure, 32.3 GPa.

#### Grüneisen parameters

The force constants were calculated again in each of the twelve strained cells. A mode with eigenvector e and angular frequency ω then has γᵢ = −⟨e|∂D/∂εᵢ|e⟩/(2ω²) = −∂ln ω/∂εᵢ, where D is the dynamical matrix, and its volume parameter is the mean of γ along x, y and z. The optical modes at Γ are these. Modes within 0.005 THz share their mean. No separate long-range electric term is added to the phonons, so the splitting of longitudinal from transverse optical modes is missing at Γ and rough near it.

| Mode | THz | Mostly | γ xx | γ yy | γ zz | γ volume |
| --- | --- | --- | --- | --- | --- | --- |
| 4 | 0.71 | Cs 72% | 4.03 | −0.49 | 1.56 | 1.70 |
| 5 | 0.78 | Cs 73% | 0.10 | 5.26 | −1.19 | 1.39 |
| 6 | 0.86 | Cs 74% | 2.38 | 1.18 | 1.35 | 1.63 |
| 7 | 0.89 | Cs 74% | 2.97 | −0.76 | 0.62 | 0.95 |
| 8 | 0.94 | Cs 67% | 4.88 | 5.89 | −0.18 | 3.53 |
| 9 | 0.96 | Cs 77% | 4.16 | 3.39 | −0.08 | 2.49 |
| 10 | 1.00 | Cs 83% | 1.94 | 3.69 | 2.34 | 2.66 |
| 11 | 1.08 | Cs 79% | 3.43 | 1.68 | 1.66 | 2.26 |
| 12 | 1.15 | Cs 78% | 3.15 | 1.04 | 1.27 | 1.82 |
| 13 | 1.16 | Cs 81% | 0.97 | 4.30 | 2.12 | 2.47 |
| 14 | 1.20 | Cs 82% | 1.52 | 2.34 | 3.06 | 2.30 |
| 15 | 1.21 | Cs 62% | 1.76 | 2.33 | 1.52 | 1.87 |
| 16 | 1.24 | Cs 79% | 2.34 | 1.09 | 2.84 | 2.09 |
| 17 | 1.27 | Cs 68% | 2.71 | 1.18 | 1.86 | 1.92 |
| 18 | 1.29 | Cs 74% | 2.29 | 3.08 | 2.32 | 2.57 |
| 19 | 1.31 | Cs 77% | 2.56 | 3.36 | 2.31 | 2.74 |
| 20 | 1.32 | Cs 79% | 3.55 | 3.99 | 2.07 | 3.20 |
| 21 | 1.37 | Cs 77% | 2.03 | 1.57 | 3.38 | 2.33 |
| 22 | 1.42 | Cs 88% | 1.64 | 2.67 | 2.55 | 2.29 |
| 23 | 1.47 | Cs 84% | 2.29 | 2.38 | 3.20 | 2.62 |
| 24 | 1.47 | Cs 67% | 3.16 | 2.56 | 2.01 | 2.58 |
| 25 | 1.48 | Cs 83% | 1.72 | 3.02 | 2.67 | 2.47 |
| 26 | 1.54 | Cs 85% | 2.82 | 2.47 | 1.36 | 2.22 |
| 27 | 1.54 | Cs 83% | 1.90 | 1.65 | 2.62 | 2.06 |
| 28 | 1.55 | Cs 80% | 1.90 | 1.65 | 2.62 | 2.06 |
| 29 | 1.57 | Cs 78% | 3.64 | 1.43 | 1.59 | 2.22 |
| 30 | 1.60 | Cs 80% | 1.53 | 3.31 | 2.69 | 2.51 |
| 31 | 1.62 | Cs 81% | 2.35 | 1.75 | 2.66 | 2.25 |
| 32 | 1.67 | Cs 79% | 1.52 | 1.79 | 2.83 | 2.05 |
| 33 | 1.69 | Cs 82% | 1.60 | 0.93 | 2.41 | 1.65 |
| 34 | 1.70 | Cs 86% | 1.57 | 1.77 | 1.86 | 1.73 |
| 35 | 1.70 | Cs 73% | 1.57 | 1.77 | 1.86 | 1.73 |
| 36 | 1.72 | Cs 83% | 1.86 | 2.22 | 3.25 | 2.44 |
| 37 | 1.77 | Cs 80% | 2.29 | 1.41 | 1.41 | 1.71 |
| 38 | 1.79 | Cs 84% | 2.38 | 1.68 | 0.70 | 1.59 |
| 39 | 1.80 | Cs 76% | 1.13 | 1.46 | 1.20 | 1.26 |
| 40 | 1.82 | Cs 91% | 2.29 | 1.24 | 2.14 | 1.89 |
| 41 | 1.84 | Cs 71% | 1.29 | 1.23 | 1.75 | 1.42 |
| 42 | 1.86 | Cs 74% | 2.42 | 2.10 | 2.21 | 2.25 |
| 43 | 1.90 | Cs 90% | 2.67 | 0.94 | 1.47 | 1.70 |
| 44 | 1.93 | Cs 79% | 1.75 | 1.95 | 1.59 | 1.76 |
| 45 | 1.96 | Cs 81% | 2.24 | 1.88 | 2.02 | 2.05 |
| 46 | 1.96 | Cs 75% | 1.55 | 1.86 | 1.14 | 1.52 |
| 47 | 1.98 | Cs 84% | 1.45 | 1.79 | 3.31 | 2.18 |
| 48 | 2.00 | Cs 84% | 3.21 | 1.62 | 2.32 | 2.38 |
| 49 | 2.02 | Cs 83% | 1.69 | 2.09 | 1.23 | 1.67 |
| 50 | 2.06 | Cs 87% | 2.12 | 1.19 | 1.80 | 1.70 |
| 51 | 2.12 | Cs 80% | 1.99 | 1.55 | 1.87 | 1.80 |
| 52 | 2.12 | Cs 87% | 1.51 | 1.41 | 1.74 | 1.55 |
| 53 | 2.14 | Cs 85% | 1.45 | 1.13 | 1.94 | 1.51 |
| 54 | 2.14 | Cs 78% | 1.45 | 1.13 | 1.94 | 1.51 |
| 55 | 2.21 | Cs 61% | 1.76 | 1.67 | 2.15 | 1.86 |
| 56 | 2.21 | Cs 85% | 1.76 | 1.67 | 2.15 | 1.86 |
| 57 | 2.27 | Cs 58% | 3.60 | 1.55 | 2.17 | 2.44 |
| 58 | 2.27 | Cs 66% | 3.60 | 1.55 | 2.17 | 2.44 |
| 59 | 2.31 | Cs 66% | 1.97 | 2.13 | 1.74 | 1.95 |
| 60 | 2.37 | Cs 69% | 2.75 | 2.20 | 2.36 | 2.44 |
| 61 | 2.37 | Cs 58% | 2.75 | 2.20 | 2.36 | 2.44 |
| 62 | 2.38 | Cs 76% | 2.96 | 1.28 | 1.61 | 1.95 |
| 63 | 2.43 | Cs 67% | 1.91 | 2.03 | 2.64 | 2.20 |
| 64 | 2.49 | Cs 67% | 1.62 | 1.55 | 1.91 | 1.69 |
| 65 | 2.50 | Cs 43% | 4.30 | 2.04 | 1.72 | 2.69 |
| 66 | 2.54 | Cs 50% | 2.58 | 1.95 | 2.40 | 2.31 |
| 67 | 2.56 | Cs 54% | 2.69 | 1.48 | 2.15 | 2.11 |
| 68 | 2.60 | Cs 43% | 2.66 | 1.06 | 2.12 | 1.95 |
| 69 | 2.64 | Cs 50% | 3.38 | 1.40 | 2.21 | 2.33 |
| 70 | 2.65 | Cs 39% | 3.38 | 1.40 | 2.21 | 2.33 |
| 71 | 2.69 | O 39% | 2.94 | 1.63 | 3.00 | 2.52 |
| 72 | 2.74 | O 47% | 2.32 | 1.95 | 1.92 | 2.06 |
| 73 | 2.77 | O 46% | 3.04 | 2.26 | 2.81 | 2.70 |
| 74 | 2.78 | Cs 39% | 2.61 | 1.27 | 2.26 | 2.05 |
| 75 | 2.79 | O 47% | 2.59 | 1.48 | 2.60 | 2.22 |
| 76 | 2.84 | O 33% | 1.65 | 1.49 | 2.09 | 1.74 |
| 77 | 2.85 | O 44% | 1.77 | 1.75 | 1.88 | 1.80 |
| 78 | 2.91 | O 42% | 1.11 | 1.78 | 2.73 | 1.87 |
| 79 | 2.92 | Cs 36% | 2.05 | 2.19 | 2.36 | 2.20 |
| 80 | 2.99 | O 44% | 1.56 | 0.86 | 2.70 | 1.71 |
| 81 | 3.02 | O 40% | 2.05 | 1.40 | 2.57 | 2.01 |
| 82 | 3.03 | Sb 43% | 2.43 | 1.82 | 1.71 | 1.99 |
| 83 | 3.05 | O 44% | 2.15 | 1.57 | 2.27 | 2.00 |
| 84 | 3.11 | O 53% | 1.93 | 1.84 | 2.47 | 2.08 |
| 85 | 3.12 | O 51% | 2.27 | 1.47 | 2.09 | 1.94 |
| 86 | 3.19 | Sb 36% | 1.96 | 1.41 | 1.54 | 1.64 |
| 87 | 3.19 | O 45% | 1.96 | 1.41 | 1.54 | 1.64 |
| 88 | 3.28 | Sb 47% | 0.77 | 1.18 | 2.34 | 1.43 |
| 89 | 3.31 | Sb 44% | 1.79 | 1.85 | 1.13 | 1.59 |
| 90 | 3.32 | O 59% | 2.86 | 1.09 | 1.96 | 1.97 |
| 91 | 3.33 | O 49% | 2.18 | 1.40 | 1.94 | 1.84 |
| 92 | 3.33 | O 62% | 2.18 | 1.40 | 1.94 | 1.84 |
| 93 | 3.41 | O 64% | 1.60 | 1.57 | 2.29 | 1.82 |
| 94 | 3.45 | O 56% | 1.59 | 1.30 | 2.29 | 1.73 |
| 95 | 3.51 | O 59% | 1.09 | 1.19 | 1.09 | 1.12 |
| 96 | 3.56 | O 75% | 1.91 | 2.21 | 1.67 | 1.93 |
| 97 | 3.63 | O 70% | 2.23 | 1.63 | 1.00 | 1.62 |
| 98 | 3.65 | O 58% | 2.35 | 1.15 | 1.59 | 1.70 |
| 99 | 3.77 | O 53% | 1.40 | 1.02 | 1.80 | 1.41 |
| 100 | 3.80 | O 69% | 2.91 | 1.77 | 1.72 | 2.13 |
| 101 | 3.88 | O 72% | 1.26 | 0.96 | 1.41 | 1.21 |
| 102 | 3.92 | O 79% | 2.10 | 1.24 | 2.08 | 1.81 |
| 103 | 3.99 | O 77% | 2.69 | 1.63 | 1.66 | 1.99 |
| 104 | 4.07 | O 72% | 1.71 | 1.30 | 1.63 | 1.55 |
| 105 | 4.08 | O 80% | 1.89 | 2.15 | 1.21 | 1.75 |
| 106 | 4.12 | O 77% | 1.90 | 1.64 | 1.78 | 1.77 |
| 107 | 4.19 | O 78% | 1.63 | 2.24 | 0.79 | 1.55 |
| 108 | 4.38 | O 82% | 1.91 | 1.75 | 1.49 | 1.72 |
| 109 | 5.45 | Na 82% | 1.26 | 1.28 | 0.81 | 1.12 |
| 110 | 5.64 | Na 86% | 1.16 | 1.34 | 0.73 | 1.08 |
| 111 | 5.95 | Na 79% | 0.86 | 1.02 | 2.13 | 1.34 |
| 112 | 5.97 | Na 79% | 0.72 | 1.34 | 1.95 | 1.34 |
| 113 | 6.22 | Na 68% | −0.21 | 2.54 | 1.20 | 1.18 |
| 114 | 6.37 | Na 67% | 0.57 | 2.07 | 1.04 | 1.23 |
| 115 | 6.39 | Na 68% | −0.09 | 2.20 | 1.62 | 1.24 |
| 116 | 6.51 | Na 68% | 0.82 | 2.39 | 1.32 | 1.51 |
| 117 | 6.73 | Na 49% | 1.01 | 0.39 | 1.20 | 0.87 |
| 118 | 6.77 | O 48% | 0.91 | 1.05 | 1.06 | 1.01 |
| 119 | 6.87 | Na 61% | 1.39 | 0.63 | 1.32 | 1.11 |
| 120 | 6.95 | O 51% | 1.15 | 0.58 | 0.75 | 0.83 |
| 121 | 7.17 | O 92% | 0.73 | 0.32 | 0.58 | 0.54 |
| 122 | 7.28 | O 97% | 0.48 | 0.39 | 0.47 | 0.45 |
| 123 | 7.40 | O 93% | 0.81 | 0.51 | 0.50 | 0.61 |
| 124 | 7.49 | O 97% | 0.50 | 0.16 | 0.31 | 0.32 |
| 125 | 7.52 | O 85% | 0.63 | 0.44 | 0.58 | 0.55 |
| 126 | 7.55 | O 91% | 0.93 | 0.38 | 0.47 | 0.59 |
| 127 | 7.61 | O 94% | 0.09 | 0.59 | 0.44 | 0.37 |
| 128 | 7.66 | O 93% | 0.05 | 0.50 | 0.40 | 0.32 |
| 129 | 7.70 | O 92% | 0.52 | 0.45 | 0.43 | 0.47 |
| 130 | 7.76 | O 95% | 0.30 | 0.45 | 0.44 | 0.40 |
| 131 | 7.82 | O 91% | 0.17 | 0.54 | 0.53 | 0.42 |
| 132 | 7.88 | O 87% | 0.15 | 0.17 | 0.77 | 0.36 |
| 133 | 7.91 | O 81% | 0.45 | 0.55 | 0.39 | 0.46 |
| 134 | 7.98 | O 68% | 0.74 | 0.95 | 1.02 | 0.90 |
| 135 | 8.16 | O 76% | 0.25 | 0.33 | 0.83 | 0.47 |
| 136 | 8.22 | O 69% | 0.68 | 0.37 | 0.53 | 0.53 |
| 137 | 8.36 | O 76% | 0.47 | 0.16 | 0.46 | 0.36 |
| 138 | 8.38 | O 77% | 0.24 | −0.08 | 0.15 | 0.10 |
| 139 | 8.51 | O 76% | 0.21 | 0.10 | 0.16 | 0.16 |
| 140 | 8.62 | O 81% | 0.34 | 0.27 | 0.11 | 0.24 |
| 141 | 8.68 | O 78% | 0.34 | 0.01 | 0.29 | 0.22 |
| 142 | 8.69 | O 77% | 0.28 | −0.09 | 0.43 | 0.21 |
| 143 | 8.69 | O 76% | 0.28 | −0.09 | 0.43 | 0.21 |
| 144 | 8.78 | O 78% | 0.17 | 0.17 | 0.29 | 0.21 |
| 145 | 8.87 | O 79% | 0.33 | 0.10 | 0.68 | 0.37 |
| 146 | 8.92 | O 81% | 0.23 | 0.16 | 0.23 | 0.21 |
| 147 | 9.01 | O 82% | 0.56 | 0.14 | 0.26 | 0.32 |
| 148 | 9.12 | O 82% | 0.47 | 0.47 | 0.19 | 0.38 |
| 149 | 9.14 | O 76% | 0.34 | 0.55 | 0.31 | 0.40 |
| 150 | 9.21 | O 82% | 0.57 | 0.38 | 0.49 | 0.48 |
| 151 | 9.31 | O 78% | 0.78 | 0.30 | 0.35 | 0.48 |
| 152 | 9.38 | O 82% | 0.49 | 0.43 | 0.58 | 0.50 |
| 153 | 9.53 | O 82% | 0.34 | 0.38 | 0.40 | 0.37 |
| 154 | 9.62 | O 83% | 0.27 | 0.30 | 0.47 | 0.35 |
| 155 | 9.64 | O 87% | 0.48 | 0.17 | 0.43 | 0.36 |
| 156 | 9.85 | O 84% | 0.42 | 0.57 | 0.29 | 0.43 |
| 157 | 9.90 | O 80% | 0.63 | 0.40 | 0.47 | 0.50 |
| 158 | 10.11 | O 73% | 0.71 | 0.45 | 0.68 | 0.61 |
| 159 | 10.12 | O 78% | 0.37 | 0.62 | 0.61 | 0.53 |
| 160 | 10.42 | O 77% | 0.91 | 0.25 | 0.51 | 0.55 |
| 161 | 21.42 | O 86% | 0.37 | 0.34 | 0.29 | 0.33 |
| 162 | 21.49 | O 86% | 0.32 | 0.35 | 0.34 | 0.34 |
| 163 | 21.58 | O 88% | 0.39 | 0.40 | 0.28 | 0.36 |
| 164 | 21.63 | O 88% | 0.46 | 0.37 | 0.24 | 0.36 |
| 165 | 21.65 | O 87% | 0.38 | 0.39 | 0.32 | 0.36 |
| 166 | 21.66 | O 87% | 0.26 | 0.42 | 0.27 | 0.32 |
| 167 | 21.73 | O 87% | 0.48 | 0.37 | 0.34 | 0.40 |
| 168 | 21.75 | O 87% | 0.50 | 0.38 | 0.36 | 0.41 |
| 169 | 21.78 | O 87% | 0.33 | 0.45 | 0.39 | 0.39 |
| 170 | 21.85 | O 88% | 0.40 | 0.42 | 0.33 | 0.38 |
| 171 | 21.93 | O 88% | 0.24 | 0.51 | 0.48 | 0.41 |
| 172 | 21.95 | O 86% | 0.22 | 0.62 | 0.44 | 0.42 |
| 173 | 21.99 | O 88% | 0.26 | 0.49 | 0.51 | 0.42 |
| 174 | 22.00 | O 87% | 0.23 | 0.56 | 0.49 | 0.43 |
| 175 | 22.02 | O 87% | 0.40 | 0.38 | 0.29 | 0.36 |
| 176 | 22.05 | O 87% | 0.35 | 0.47 | 0.31 | 0.38 |
| 177 | 22.10 | O 88% | 0.29 | 0.49 | 0.48 | 0.42 |
| 178 | 22.14 | O 96% | 0.22 | 0.52 | 0.41 | 0.39 |
| 179 | 22.14 | O 96% | 0.20 | 0.56 | 0.36 | 0.37 |
| 180 | 22.20 | O 93% | 0.31 | 0.53 | 0.36 | 0.40 |
| 181 | 22.25 | O 96% | 0.32 | 0.46 | 0.45 | 0.41 |
| 182 | 22.28 | O 99% | 0.27 | 0.56 | 0.43 | 0.42 |
| 183 | 22.28 | O 98% | 0.34 | 0.41 | 0.36 | 0.37 |
| 184 | 22.33 | O 93% | 0.26 | 0.52 | 0.41 | 0.40 |
| 185 | 22.41 | O 89% | 0.31 | 0.44 | 0.38 | 0.37 |
| 186 | 22.41 | O 89% | 0.33 | 0.41 | 0.56 | 0.43 |
| 187 | 22.47 | O 87% | 0.31 | 0.47 | 0.41 | 0.40 |
| 188 | 22.58 | O 94% | 0.38 | 0.46 | 0.49 | 0.44 |
| 189 | 22.67 | O 91% | 0.46 | 0.50 | 0.34 | 0.44 |
| 190 | 22.86 | O 87% | 0.35 | 0.49 | 0.41 | 0.42 |
| 191 | 22.96 | O 89% | 0.29 | 0.27 | 0.77 | 0.44 |
| 192 | 23.07 | O 88% | 0.31 | 0.21 | 0.79 | 0.43 |

Over the whole mesh, with the branches numbered by frequency at each wave vector:

| Branch | Range (THz) | Mean γ | Its standard deviation | Heat capacity at 300 K (k) | Mostly |
| --- | --- | --- | --- | --- | --- |
| 1 | 0.10i to 0.59 | 4.36 | 3.44 | 0.979 | Cs 59% |
| 2 | 0.14 to 0.75 | 2.49 | 1.51 | 0.999 | Cs 64% |
| 3 | 0.35 to 0.84 | 2.69 | 1.27 | 0.999 | Cs 64% |
| 4 | 0.62 to 0.87 | 2.38 | 1.07 | 0.999 | Cs 66% |
| 5 | 0.68 to 0.95 | 1.86 | 0.81 | 0.999 | Cs 69% |
| 6 | 0.79 to 0.98 | 1.81 | 0.60 | 0.998 | Cs 71% |
| 7 | 0.87 to 1.01 | 1.84 | 0.59 | 0.998 | Cs 73% |
| 8 | 0.91 to 1.05 | 2.02 | 0.49 | 0.998 | Cs 74% |
| 9 | 0.96 to 1.08 | 2.06 | 0.52 | 0.998 | Cs 77% |
| 10 | 0.99 to 1.11 | 2.11 | 0.50 | 0.998 | Cs 76% |
| 11 | 1.05 to 1.15 | 2.03 | 0.40 | 0.997 | Cs 76% |
| 12 | 1.06 to 1.19 | 2.03 | 0.43 | 0.997 | Cs 77% |
| 13 | 1.09 to 1.22 | 2.12 | 0.39 | 0.997 | Cs 77% |
| 14 | 1.15 to 1.24 | 2.17 | 0.37 | 0.997 | Cs 78% |
| 15 | 1.18 to 1.29 | 2.11 | 0.36 | 0.997 | Cs 77% |
| 16 | 1.20 to 1.31 | 2.09 | 0.31 | 0.997 | Cs 78% |
| 17 | 1.25 to 1.35 | 2.14 | 0.34 | 0.996 | Cs 78% |
| 18 | 1.28 to 1.38 | 2.22 | 0.33 | 0.996 | Cs 79% |
| 19 | 1.32 to 1.39 | 2.28 | 0.35 | 0.996 | Cs 81% |
| 20 | 1.32 to 1.42 | 2.26 | 0.35 | 0.996 | Cs 81% |
| 21 | 1.37 to 1.44 | 2.23 | 0.27 | 0.996 | Cs 81% |
| 22 | 1.40 to 1.46 | 2.22 | 0.29 | 0.996 | Cs 82% |
| 23 | 1.41 to 1.48 | 2.18 | 0.26 | 0.996 | Cs 81% |
| 24 | 1.43 to 1.50 | 2.15 | 0.27 | 0.995 | Cs 81% |
| 25 | 1.46 to 1.51 | 2.15 | 0.23 | 0.995 | Cs 82% |
| 26 | 1.48 to 1.54 | 2.18 | 0.25 | 0.995 | Cs 83% |
| 27 | 1.49 to 1.56 | 2.22 | 0.25 | 0.995 | Cs 84% |
| 28 | 1.52 to 1.57 | 2.22 | 0.19 | 0.995 | Cs 85% |
| 29 | 1.54 to 1.60 | 2.16 | 0.23 | 0.995 | Cs 83% |
| 30 | 1.56 to 1.63 | 2.16 | 0.23 | 0.995 | Cs 83% |
| 31 | 1.58 to 1.64 | 2.14 | 0.22 | 0.994 | Cs 83% |
| 32 | 1.60 to 1.67 | 2.01 | 0.23 | 0.994 | Cs 82% |
| 33 | 1.62 to 1.69 | 2.00 | 0.22 | 0.994 | Cs 82% |
| 34 | 1.65 to 1.72 | 1.95 | 0.22 | 0.994 | Cs 82% |
| 35 | 1.67 to 1.75 | 1.97 | 0.19 | 0.994 | Cs 83% |
| 36 | 1.69 to 1.75 | 1.97 | 0.23 | 0.994 | Cs 83% |
| 37 | 1.71 to 1.79 | 1.94 | 0.20 | 0.994 | Cs 82% |
| 38 | 1.74 to 1.80 | 1.89 | 0.21 | 0.993 | Cs 81% |
| 39 | 1.76 to 1.84 | 1.93 | 0.22 | 0.993 | Cs 80% |
| 40 | 1.78 to 1.87 | 1.98 | 0.23 | 0.993 | Cs 80% |
| 41 | 1.80 to 1.88 | 1.95 | 0.19 | 0.993 | Cs 81% |
| 42 | 1.82 to 1.91 | 1.91 | 0.24 | 0.993 | Cs 80% |
| 43 | 1.85 to 1.93 | 1.87 | 0.21 | 0.992 | Cs 80% |
| 44 | 1.88 to 1.96 | 1.89 | 0.21 | 0.992 | Cs 79% |
| 45 | 1.91 to 1.98 | 1.90 | 0.20 | 0.992 | Cs 79% |
| 46 | 1.93 to 2.00 | 1.88 | 0.16 | 0.992 | Cs 79% |
| 47 | 1.95 to 2.02 | 1.83 | 0.18 | 0.992 | Cs 79% |
| 48 | 1.98 to 2.04 | 1.84 | 0.19 | 0.991 | Cs 78% |
| 49 | 2.01 to 2.07 | 1.84 | 0.22 | 0.991 | Cs 78% |
| 50 | 2.03 to 2.09 | 1.79 | 0.22 | 0.991 | Cs 78% |
| 51 | 2.06 to 2.11 | 1.79 | 0.20 | 0.991 | Cs 78% |
| 52 | 2.08 to 2.14 | 1.77 | 0.22 | 0.991 | Cs 78% |
| 53 | 2.11 to 2.16 | 1.77 | 0.18 | 0.990 | Cs 79% |
| 54 | 2.14 to 2.19 | 1.82 | 0.19 | 0.990 | Cs 77% |
| 55 | 2.15 to 2.23 | 1.82 | 0.20 | 0.990 | Cs 76% |
| 56 | 2.18 to 2.24 | 1.85 | 0.20 | 0.990 | Cs 74% |
| 57 | 2.20 to 2.29 | 1.89 | 0.21 | 0.989 | Cs 72% |
| 58 | 2.23 to 2.32 | 1.97 | 0.27 | 0.989 | Cs 70% |
| 59 | 2.26 to 2.35 | 2.02 | 0.26 | 0.989 | Cs 68% |
| 60 | 2.28 to 2.38 | 2.11 | 0.26 | 0.988 | Cs 65% |
| 61 | 2.31 to 2.40 | 2.19 | 0.24 | 0.988 | Cs 62% |
| 62 | 2.35 to 2.43 | 2.23 | 0.24 | 0.988 | Cs 60% |
| 63 | 2.37 to 2.47 | 2.22 | 0.23 | 0.988 | Cs 58% |
| 64 | 2.41 to 2.52 | 2.20 | 0.25 | 0.987 | Cs 58% |
| 65 | 2.44 to 2.55 | 2.16 | 0.23 | 0.987 | Cs 57% |
| 66 | 2.47 to 2.58 | 2.24 | 0.22 | 0.987 | Cs 52% |
| 67 | 2.50 to 2.60 | 2.41 | 0.23 | 0.986 | Cs 48% |
| 68 | 2.54 to 2.65 | 2.39 | 0.22 | 0.986 | Cs 47% |
| 69 | 2.56 to 2.69 | 2.34 | 0.22 | 0.985 | Cs 44% |
| 70 | 2.61 to 2.72 | 2.42 | 0.22 | 0.985 | Cs 40% |
| 71 | 2.64 to 2.73 | 2.29 | 0.19 | 0.985 | O 41% |
| 72 | 2.69 to 2.77 | 2.20 | 0.14 | 0.984 | O 41% |
| 73 | 2.74 to 2.79 | 2.15 | 0.14 | 0.984 | O 41% |
| 74 | 2.76 to 2.82 | 2.14 | 0.16 | 0.984 | O 42% |
| 75 | 2.78 to 2.85 | 2.11 | 0.17 | 0.983 | O 40% |
| 76 | 2.81 to 2.89 | 2.03 | 0.14 | 0.983 | O 40% |
| 77 | 2.85 to 2.94 | 2.00 | 0.14 | 0.982 | O 40% |
| 78 | 2.86 to 2.97 | 1.99 | 0.16 | 0.982 | O 41% |
| 79 | 2.90 to 2.99 | 2.01 | 0.15 | 0.982 | O 41% |
| 80 | 2.93 to 3.03 | 1.95 | 0.15 | 0.981 | O 42% |
| 81 | 2.96 to 3.06 | 1.91 | 0.16 | 0.981 | O 42% |
| 82 | 2.98 to 3.08 | 1.90 | 0.15 | 0.981 | O 43% |
| 83 | 3.02 to 3.10 | 1.87 | 0.14 | 0.980 | O 45% |
| 84 | 3.04 to 3.14 | 1.86 | 0.15 | 0.980 | O 47% |
| 85 | 3.07 to 3.18 | 1.80 | 0.14 | 0.979 | O 47% |
| 86 | 3.08 to 3.22 | 1.73 | 0.14 | 0.979 | O 46% |
| 87 | 3.17 to 3.26 | 1.70 | 0.13 | 0.978 | O 47% |
| 88 | 3.21 to 3.32 | 1.69 | 0.15 | 0.978 | O 46% |
| 89 | 3.25 to 3.35 | 1.69 | 0.14 | 0.977 | O 48% |
| 90 | 3.28 to 3.37 | 1.76 | 0.13 | 0.977 | O 54% |
| 91 | 3.31 to 3.44 | 1.78 | 0.11 | 0.976 | O 59% |
| 92 | 3.36 to 3.49 | 1.79 | 0.12 | 0.976 | O 60% |
| 93 | 3.40 to 3.52 | 1.73 | 0.11 | 0.975 | O 57% |
| 94 | 3.42 to 3.55 | 1.76 | 0.11 | 0.974 | O 60% |
| 95 | 3.48 to 3.61 | 1.68 | 0.13 | 0.974 | O 60% |
| 96 | 3.55 to 3.64 | 1.56 | 0.10 | 0.973 | O 61% |
| 97 | 3.61 to 3.69 | 1.68 | 0.07 | 0.972 | O 66% |
| 98 | 3.65 to 3.73 | 1.59 | 0.09 | 0.971 | O 62% |
| 99 | 3.70 to 3.84 | 1.54 | 0.08 | 0.970 | O 57% |
| 100 | 3.79 to 3.91 | 1.84 | 0.19 | 0.969 | O 69% |
| 101 | 3.86 to 3.94 | 1.65 | 0.16 | 0.968 | O 69% |
| 102 | 3.90 to 3.97 | 1.69 | 0.13 | 0.968 | O 75% |
| 103 | 3.95 to 4.03 | 1.69 | 0.16 | 0.967 | O 74% |
| 104 | 4.00 to 4.13 | 1.58 | 0.09 | 0.966 | O 71% |
| 105 | 4.06 to 4.19 | 1.68 | 0.09 | 0.965 | O 72% |
| 106 | 4.13 to 4.27 | 1.64 | 0.11 | 0.963 | O 73% |
| 107 | 4.19 to 4.33 | 1.60 | 0.09 | 0.962 | O 74% |
| 108 | 4.29 to 4.45 | 1.56 | 0.10 | 0.960 | O 81% |
| 109 | 5.45 to 5.52 | 1.11 | 0.02 | 0.938 | Na 83% |
| 110 | 5.63 to 5.71 | 1.11 | 0.02 | 0.934 | Na 84% |
| 111 | 5.94 to 5.97 | 1.34 | 0.01 | 0.928 | Na 79% |
| 112 | 5.96 to 6.00 | 1.34 | 0.01 | 0.927 | Na 79% |
| 113 | 6.22 to 6.27 | 1.24 | 0.03 | 0.921 | Na 68% |
| 114 | 6.33 to 6.38 | 1.18 | 0.04 | 0.918 | Na 64% |
| 115 | 6.37 to 6.43 | 1.22 | 0.04 | 0.917 | Na 67% |
| 116 | 6.48 to 6.53 | 1.55 | 0.05 | 0.915 | Na 68% |
| 117 | 6.61 to 6.73 | 0.91 | 0.04 | 0.910 | O 49% |
| 118 | 6.62 to 6.77 | 0.90 | 0.06 | 0.910 | Na 48% |
| 119 | 6.73 to 6.86 | 0.94 | 0.05 | 0.907 | Na 54% |
| 120 | 6.88 to 6.97 | 0.80 | 0.03 | 0.904 | O 50% |
| 121 | 7.13 to 7.23 | 0.49 | 0.03 | 0.897 | O 95% |
| 122 | 7.23 to 7.34 | 0.49 | 0.02 | 0.894 | O 96% |
| 123 | 7.34 to 7.45 | 0.58 | 0.03 | 0.891 | O 94% |
| 124 | 7.44 to 7.52 | 0.46 | 0.05 | 0.889 | O 92% |
| 125 | 7.50 to 7.58 | 0.46 | 0.05 | 0.887 | O 92% |
| 126 | 7.55 to 7.64 | 0.49 | 0.08 | 0.886 | O 88% |
| 127 | 7.59 to 7.70 | 0.47 | 0.06 | 0.884 | O 91% |
| 128 | 7.62 to 7.73 | 0.48 | 0.06 | 0.883 | O 90% |
| 129 | 7.68 to 7.77 | 0.52 | 0.10 | 0.882 | O 88% |
| 130 | 7.73 to 7.85 | 0.55 | 0.08 | 0.880 | O 86% |
| 131 | 7.77 to 7.98 | 0.48 | 0.08 | 0.878 | O 88% |
| 132 | 7.82 to 8.04 | 0.47 | 0.08 | 0.876 | O 87% |
| 133 | 7.89 to 8.09 | 0.54 | 0.08 | 0.874 | O 80% |
| 134 | 7.97 to 8.21 | 0.57 | 0.13 | 0.872 | O 80% |
| 135 | 8.11 to 8.31 | 0.52 | 0.11 | 0.869 | O 74% |
| 136 | 8.16 to 8.42 | 0.54 | 0.12 | 0.866 | O 73% |
| 137 | 8.33 to 8.54 | 0.26 | 0.07 | 0.862 | O 77% |
| 138 | 8.40 to 8.56 | 0.17 | 0.04 | 0.860 | O 78% |
| 139 | 8.50 to 8.61 | 0.18 | 0.03 | 0.858 | O 78% |
| 140 | 8.57 to 8.66 | 0.20 | 0.03 | 0.856 | O 79% |
| 141 | 8.60 to 8.71 | 0.21 | 0.04 | 0.855 | O 79% |
| 142 | 8.65 to 8.77 | 0.23 | 0.03 | 0.853 | O 79% |
| 143 | 8.69 to 8.82 | 0.22 | 0.04 | 0.851 | O 79% |
| 144 | 8.76 to 8.88 | 0.23 | 0.05 | 0.849 | O 79% |
| 145 | 8.81 to 9.02 | 0.28 | 0.07 | 0.847 | O 79% |
| 146 | 8.88 to 9.04 | 0.35 | 0.06 | 0.845 | O 79% |
| 147 | 8.94 to 9.10 | 0.36 | 0.06 | 0.843 | O 79% |
| 148 | 9.02 to 9.17 | 0.41 | 0.08 | 0.841 | O 78% |
| 149 | 9.05 to 9.25 | 0.41 | 0.06 | 0.839 | O 78% |
| 150 | 9.11 to 9.34 | 0.41 | 0.08 | 0.836 | O 80% |
| 151 | 9.24 to 9.44 | 0.41 | 0.06 | 0.833 | O 80% |
| 152 | 9.32 to 9.57 | 0.38 | 0.05 | 0.830 | O 83% |
| 153 | 9.37 to 9.74 | 0.42 | 0.05 | 0.826 | O 83% |
| 154 | 9.53 to 9.80 | 0.41 | 0.05 | 0.823 | O 84% |
| 155 | 9.64 to 9.90 | 0.42 | 0.05 | 0.819 | O 83% |
| 156 | 9.72 to 10.17 | 0.46 | 0.04 | 0.815 | O 82% |
| 157 | 9.84 to 10.26 | 0.51 | 0.04 | 0.811 | O 80% |
| 158 | 9.93 to 10.34 | 0.52 | 0.04 | 0.807 | O 80% |
| 159 | 10.11 to 10.48 | 0.54 | 0.04 | 0.803 | O 79% |
| 160 | 10.35 to 10.67 | 0.57 | 0.03 | 0.795 | O 78% |
| 161 | 21.41 to 21.44 | 0.33 | 0.00 | 0.407 | O 86% |
| 162 | 21.47 to 21.53 | 0.34 | 0.00 | 0.405 | O 86% |
| 163 | 21.56 to 21.61 | 0.36 | 0.00 | 0.403 | O 88% |
| 164 | 21.59 to 21.63 | 0.36 | 0.01 | 0.402 | O 88% |
| 165 | 21.63 to 21.68 | 0.35 | 0.01 | 0.400 | O 87% |
| 166 | 21.66 to 21.73 | 0.38 | 0.02 | 0.399 | O 87% |
| 167 | 21.69 to 21.78 | 0.38 | 0.02 | 0.398 | O 87% |
| 168 | 21.74 to 21.80 | 0.38 | 0.01 | 0.397 | O 87% |
| 169 | 21.77 to 21.87 | 0.38 | 0.01 | 0.395 | O 87% |
| 170 | 21.82 to 21.91 | 0.39 | 0.01 | 0.394 | O 87% |
| 171 | 21.90 to 21.95 | 0.42 | 0.01 | 0.392 | O 88% |
| 172 | 21.93 to 21.98 | 0.41 | 0.02 | 0.391 | O 87% |
| 173 | 21.97 to 22.03 | 0.41 | 0.02 | 0.390 | O 88% |
| 174 | 22.00 to 22.07 | 0.41 | 0.02 | 0.389 | O 88% |
| 175 | 22.02 to 22.09 | 0.40 | 0.02 | 0.388 | O 88% |
| 176 | 22.05 to 22.13 | 0.40 | 0.02 | 0.387 | O 91% |
| 177 | 22.09 to 22.15 | 0.39 | 0.01 | 0.386 | O 93% |
| 178 | 22.12 to 22.20 | 0.39 | 0.01 | 0.385 | O 93% |
| 179 | 22.15 to 22.24 | 0.40 | 0.01 | 0.383 | O 91% |
| 180 | 22.18 to 22.28 | 0.38 | 0.02 | 0.382 | O 95% |
| 181 | 22.22 to 22.29 | 0.38 | 0.02 | 0.382 | O 96% |
| 182 | 22.23 to 22.30 | 0.40 | 0.02 | 0.381 | O 96% |
| 183 | 22.25 to 22.34 | 0.40 | 0.02 | 0.381 | O 95% |
| 184 | 22.29 to 22.44 | 0.40 | 0.02 | 0.379 | O 92% |
| 185 | 22.34 to 22.50 | 0.41 | 0.02 | 0.377 | O 89% |
| 186 | 22.41 to 22.56 | 0.42 | 0.01 | 0.375 | O 89% |
| 187 | 22.46 to 22.60 | 0.42 | 0.01 | 0.374 | O 92% |
| 188 | 22.51 to 22.69 | 0.42 | 0.01 | 0.371 | O 92% |
| 189 | 22.67 to 22.93 | 0.43 | 0.01 | 0.366 | O 88% |
| 190 | 22.84 to 22.95 | 0.42 | 0.00 | 0.362 | O 87% |
| 191 | 22.94 to 23.08 | 0.44 | 0.01 | 0.360 | O 89% |
| 192 | 23.04 to 23.23 | 0.42 | 0.00 | 0.356 | O 88% |

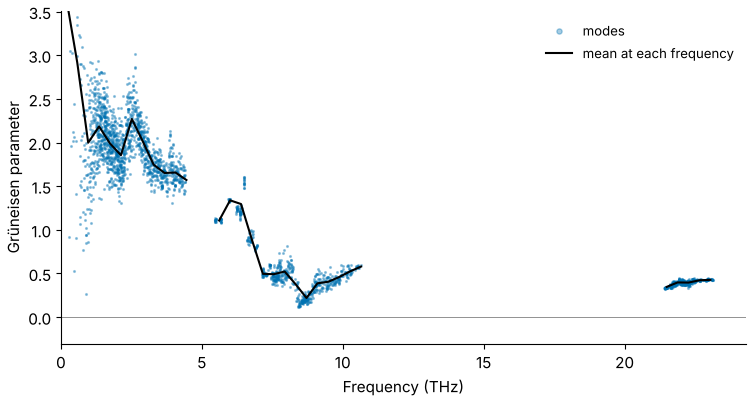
The volume Grüneisen parameters of 2,500 modes of F2-1 picked at random from the mesh, of which 23 lie outside the plot. A positive one softens as the crystal swells. Modes with a negative one hold 0.0% of the heat capacity at 300 K.

#### Expansion to first order

Warming at a fixed cell builds up a thermal pressure, positive in compression, whose slope with temperature is Σ c·γᵢ/V over the modes, where c is a mode's heat capacity. Letting the cell yield turns that into α = S·Σ c·γ/V. At 300 K, Cv = 2.5641 k per atom and V = 22.576 Å³ per atom, so Cv/V = 1.5681 MPa/K.

| Direction | γ, weighted by heat capacity | Thermal pressure's slope (MPa/K) | α (10⁻⁶/K) |
| --- | --- | --- | --- |
| xx | 1.615 | 2.532 | 35.50 |
| yy | 1.447 | 2.269 | 17.89 |
| zz | 1.415 | 2.218 | 19.39 |
| yz | −0.061 | −0.095 | −9.46 |
| xz | 0.046 | 0.072 | −5.32 |
| xy | 0.079 | 0.124 | 4.97 |

The first three add up to a volume coefficient of 72.8×10⁻⁶/K, and the shears are engineering strains. The tensor's principal values are 13.8, 22.4, 36.5×10⁻⁶/K. Zero-point motion alone swells the static cell by 0.70% in volume. The heat capacity at constant pressure adds T·V·α·C·α, which is 0.0857 k per atom at 300 K.

| T (K) | γ = αBV/Cv | α along a (10⁻⁶/K) | along b | along c | α volume | Volume over the static one (%) | Cp (J/(K mol of atoms)) |
| --- | --- | --- | --- | --- | --- | --- | --- |
| 30 | 2.112 | 13.78 | 12.07 | 5.13 | 28.09 | 0.729 | 5.852 |
| 40 | 2.071 | 18.92 | 13.08 | 9.92 | 37.75 | 0.762 | 8.032 |
| 50 | 2.031 | 22.66 | 13.76 | 13.36 | 44.81 | 0.804 | 9.736 |
| 75 | 1.919 | 28.05 | 14.98 | 18.27 | 55.52 | 0.931 | 12.811 |
| 100 | 1.818 | 30.75 | 15.77 | 20.71 | 61.27 | 1.077 | 14.969 |
| 125 | 1.742 | 32.30 | 16.28 | 22.12 | 64.73 | 1.235 | 16.559 |
| 150 | 1.684 | 33.30 | 16.64 | 23.01 | 67.01 | 1.400 | 17.782 |
| 200 | 1.600 | 34.46 | 17.19 | 24.04 | 69.86 | 1.743 | 19.613 |
| 250 | 1.541 | 35.10 | 17.64 | 24.61 | 71.60 | 2.097 | 20.975 |
| 300 | 1.499 | 35.51 | 18.00 | 24.97 | 72.78 | 2.458 | 22.031 |
| 350 | 1.469 | 35.77 | 18.29 | 25.20 | 73.62 | 2.824 | 22.865 |
| 400 | 1.446 | 35.96 | 18.51 | 25.36 | 74.23 | 3.194 | 23.532 |
| 450 | 1.429 | 36.10 | 18.69 | 25.48 | 74.70 | 3.566 | 24.077 |
| 500 | 1.416 | 36.20 | 18.83 | 25.57 | 75.05 | 3.940 | 24.531 |
| 600 | 1.399 | 36.34 | 19.03 | 25.69 | 75.54 | 4.694 | 25.254 |
| 700 | 1.387 | 36.43 | 19.17 | 25.76 | 75.86 | 5.451 | 25.819 |

Under 30 K the mesh is too coarse for the few modes that count. By 800 K the strain from warming has passed 1.7% in the mean or 3% in one direction, and a theory of first order gives no value.

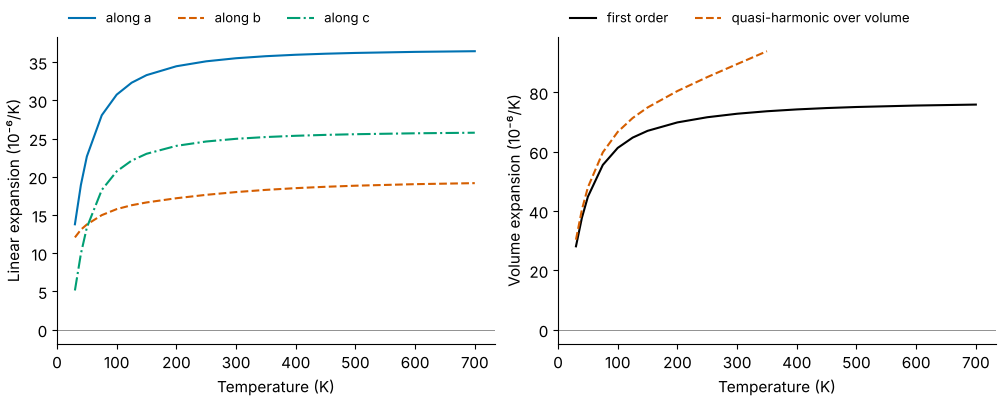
The coefficients of thermal expansion of F2-1, along the conventional cell's axes to first order (left) and of its volume (right). The first-order curves end before the strain from warming passes 1.7% in the mean or 3% in one direction. The quasi-harmonic curve ends where its least free energy leaves the volumes in the fit, or at 1,000 K.

#### The quasi-harmonic approximation over volume

At each of these volumes the cell's shape and the atoms were relaxed in the static potential, and the phonons were calculated again. Energies are in meV per atom, the static one being measured from the static minimum.

| Change (%) | Volume (Å³/atom) | Static energy | Static pressure (GPa) | Lowest mode (THz) | Mean (THz) | Phonons' free energy at 0 K | 300 K | 600 K | 900 K | In the fit |
| --- | --- | --- | --- | --- | --- | --- | --- | --- | --- | --- |
| −3.5 | 21.786 | 2.99 | 1.258 | 0.06i | 7.360 | 45.66 | −14.84 | −149.25 | −321.78 | yes |
| −2.0 | 22.125 | 0.95 | 0.686 | 0.07i | 7.278 | 45.15 | −16.53 | −152.45 | −326.53 | yes |
| −1.0 | 22.350 | 0.23 | 0.333 | 0.09i | 7.225 | 44.82 | −17.62 | −154.53 | −329.62 | yes |
| 0.0 | 22.576 | 0.00 | 0.000 | 0.10i | 7.174 | 44.50 | −18.72 | −156.62 | −332.72 | yes |
| 1.0 | 22.802 | 0.22 | −0.314 | 0.11i | 7.123 | 44.19 | −19.84 | −158.76 | −335.89 | yes |
| 2.0 | 23.028 | 0.87 | −0.608 | 0.13i | 7.073 | 43.88 | −20.99 | −160.96 | −339.16 | yes |
| 3.5 | 23.366 | 2.60 | −1.015 | 0.14i | 7.000 | 43.43 | −22.72 | −164.29 | −344.12 | yes |
| 5.0 | 23.705 | 5.14 | −1.383 | 0.17i | 6.929 | 42.98 | −24.48 | −167.61 | −349.01 | no |
| 7.0 | 24.157 | 9.66 | −1.815 | 0.41i | 6.839 | 42.43 | −26.45 | −171.24 | −354.25 | no |
| 9.5 | 24.721 | 16.77 | −2.183 | 0.16i | 6.752 | 41.89 | −29.06 | −176.48 | −362.25 | no |

Modes that are imaginary or under 0.1 THz are left out of the sums, and take their entropy with them. So the fit uses the longest run of volumes round the static one in which a real lowest mode keeps a third of its frequency, the share that is left out changes by under 0.05%, the cell relaxed, and the results lie on smooth curves.

The static energy is fitted by a third-order Birch–Murnaghan curve, which gives the calculated pressures within 0.01 GPa, and the phonons' free energy by a parabola, which misses it at 300 K by at most 0.026 meV per atom. Their sum F is least at the equilibrium volume. There B = V·∂²F/∂V², α = (∂s/∂V)/B with s the entropy, and Cp = Cv + T·V·B·α².

| T (K) | Volume (Å³/atom) | B (GPa) | α volume (10⁻⁶/K) | The same to first order | Cp (J/(K mol of atoms)) |
| --- | --- | --- | --- | --- | --- |
| 0 | 22.7350 | 31.6 | 0.0 | 0.0 | 0.000 |
| 50 | 22.7615 | 31.2 | 48.0 | 44.8 | 9.847 |
| 75 | 22.7923 | 30.9 | 59.8 | 55.5 | 12.915 |
| 100 | 22.8286 | 30.5 | 66.7 | 61.3 | 15.070 |
| 125 | 22.8681 | 30.1 | 71.3 | 64.7 | 16.664 |
| 150 | 22.9100 | 29.7 | 74.9 | 67.0 | 17.897 |
| 200 | 22.9993 | 29.0 | 80.4 | 69.9 | 19.763 |
| 250 | 23.0949 | 28.1 | 85.1 | 71.6 | 21.177 |
| 300 | 23.1957 | 27.3 | 89.5 | 72.8 | 22.304 |
| 350 | 23.3023 | 26.5 | 93.9 | 73.6 | 23.227 |

By 400 K the least free energy has left the volumes in the fit, and no value is given.

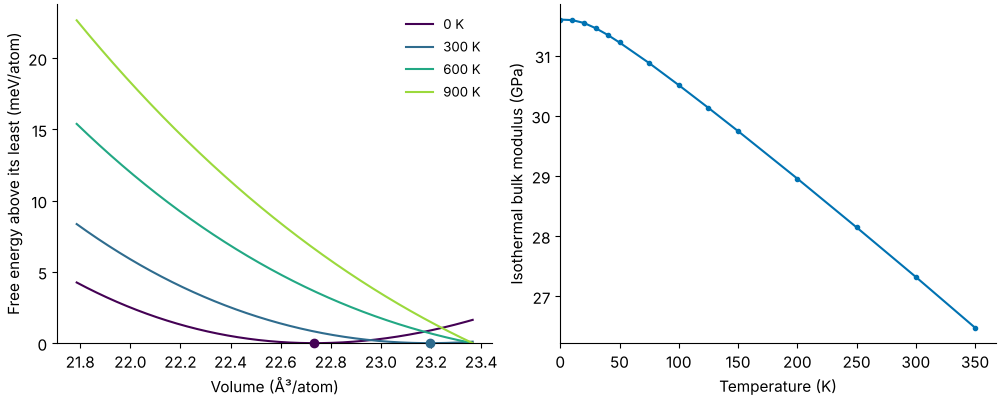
The fitted quasi-harmonic free energy of F2-1 against volume, each curve measured from its own lowest value, with a dot on each minimum that lies inside the range (left). The bulk modulus is the curvature at the minimum (right).

#### Error bars

The first-order calculation was repeated with a supercell of 192 atoms, a mesh of 6×6×4 and strains of ±1.0%. Its lowest mode is 0.22i THz. At 300 K the two runs give the following.

| Run | α along a (10⁻⁶/K) | along b | along c | α volume | γ = αBV/Cv | Static B (GPa) | Cp (J/(K mol of atoms)) | Entropy (J/(K mol of atoms)) |
| --- | --- | --- | --- | --- | --- | --- | --- | --- |
| Main | 35.51 | 18.00 | 24.97 | 72.78 | 1.50 | 32.30 | 22.03 | 35.73 |
| Repeated | 34.50 | 19.84 | 29.28 | 74.10 | 1.53 | 32.30 | 22.05 | 35.73 |

The fit over volume was repeated without an outer volume.

| Fit | B (GPa) | α volume (10⁻⁶/K) |
| --- | --- | --- |
| All volumes | 27.32 | 89.51 |
| Without the smallest | 26.65 | 92.98 |

The potential was tested against r²SCAN+rVV10 in a cell of 64 atoms of F2-1, at rest and with every atom moved at random by about 0.06 Å along each axis, one way and then the opposite way. The part of the forces that changes sign is harmonic, and the part that keeps its sign is anharmonic.

| Part | DFT's rms force (eV/Å) | The potential's over DFT's, by least squares | Rms miss |
| --- | --- | --- | --- |
| Harmonic | 1.3433 | 0.99 | 2% |
| Anharmonic | 0.4126 | 0.99 | 2% |

Scaling each set of constants to match DFT gives a further row. The expansion goes as the cubic constants over the square of the harmonic ones, γ as their plain ratio, B as the harmonic ones, and the entropy as −1.5R times their logarithm.

| Value | Source | Arithmetic | Change |
| --- | --- | --- | --- |
| Volume expansion, first order (10⁻⁶/K) | supercell, mesh and strain | 74.10 − 72.78 | 1.32 |
| Volume expansion, first order (10⁻⁶/K) | the two theories | 89.51 − 72.78 | 16.73 |
| Volume expansion, first order (10⁻⁶/K) | the potential against DFT | 72.78 × (0.99²/0.99 − 1) | −0.73 |
| Volume expansion, quasi-harmonic over volume (10⁻⁶/K) | the two theories | 72.78 − 89.51 | −16.73 |
| Volume expansion, quasi-harmonic over volume (10⁻⁶/K) | the fit's range | 92.98 − 89.51 | 3.47 |
| Volume expansion, quasi-harmonic over volume (10⁻⁶/K) | the potential against DFT | 89.51 × (0.99²/0.99 − 1) | −0.90 |
| Grüneisen parameter, αBV/Cv | supercell, mesh and strain | 1.53 − 1.50 | 0.03 |
| Grüneisen parameter, αBV/Cv | the two theories | 16.73 × 0.0206, which is BV/Cv in 10⁶ K | 0.34 |
| Grüneisen parameter, αBV/Cv | the potential against DFT | 1.50 × (0.99/0.99 − 1) | 0.00 |
| Cp (J/(K mol of atoms)) | supercell, mesh and strain | 22.05 − 22.03 | 0.02 |
| Cp (J/(K mol of atoms)) | the expansion's bar | 2 × 16.80/72.78 × 0.71, which is Cp − Cv | 0.33 |
| Vibrational entropy (J/(K mol of atoms)) | supercell, mesh and strain | 35.73 − 35.73 | 0.00 |
| Vibrational entropy (J/(K mol of atoms)) | the potential against DFT | 1.5R × ln 0.99 | −0.13 |
| Static bulk modulus (GPa) | supercell, mesh and strain | 32.30 − 32.30 | 0.00 |
| Static bulk modulus (GPa) | the potential against DFT | 32.30 × (1/0.99 − 1) | 0.33 |
| Bulk modulus, quasi-harmonic over volume (GPa) | the fit's range | 26.65 − 27.32 | −0.67 |
| Bulk modulus, quasi-harmonic over volume (GPa) | the potential against DFT | 27.32 × (1/0.99 − 1) | 0.28 |

A value's bar is the root of the sum of the squares of its changes, and at least one in the last place that is printed.

### The polymorph's values

| At 300 K | Value | Error bar | The bar covers |
| --- | --- | --- | --- |
| Volume expansion, first order (10⁻⁶/K) | 72.8 | ±16.8 | supercell, mesh and strain; the two theories; the potential against DFT |
| Volume expansion, quasi-harmonic over volume (10⁻⁶/K) | 89.5 | ±17.1 | the two theories; the fit's range; the potential against DFT |
| Grüneisen parameter, αBV/Cv | 1.50 | ±0.34 | supercell, mesh and strain; the two theories; the potential against DFT |
| Cp (J/(K mol of atoms)) | 22.03 | ±0.33 | supercell, mesh and strain; the expansion's bar |
| Vibrational entropy (J/(K mol of atoms)) | 35.73 | ±0.13 | supercell, mesh and strain; the potential against DFT |
| Static bulk modulus (GPa) | 32.3 | ±0.3 | supercell, mesh and strain; the potential against DFT |
| Bulk modulus, quasi-harmonic over volume (GPa) | 27.3 | ±0.7 | the fit's range; the potential against DFT |
| Cp (J/(g K)) | 0.333 | ±0.005 | supercell, mesh and strain; the expansion's bar |
| Debye temperature of the hot limit, from the mean square frequency (K) | 630 | not calculated | nothing |

The linear expansion of F2-1 at 300 K, to first order and in 10⁻⁶/K, is:

| Run | Along a | Along b | Along c | Least principal value | Middle | Greatest |
| --- | --- | --- | --- | --- | --- | --- |
| Main | 35.5 | 18.0 | 25.0 | 13.8 | 22.4 | 36.5 |
| Repeated with other settings | 34.5 | 19.8 | 29.3 | 11.2 | 21.9 | 41.0 |

As a test, six supercells were drawn from the harmonic phonons' own distribution of displacements, with zero-point motion. This is the rms force that the harmonic constants miss in them, as a share of the whole, at the first of 100, 300 and 600 K where it passes 40%. A large share need not shift an element's mean frequency much.

| T (K) | All atoms of F2-1 | O | Na | Sb | Cs |
| --- | --- | --- | --- | --- | --- |
| 300 | 45% | 54% | 35% | 29% | 54% |

No bar covers anharmonicity beyond the quasi-harmonic level or the functional's error. The test against DFT enters only as overall ratios of the forces in a fixed cell, and strains nothing, so the potential's error can be far over these bars, most of all in the bulk modulus. With the force constants interpolated between the supercell's own wave vectors, F2-1 has imaginary modes down to 0.16i THz, which are left out of any sum that meets them. At q = (−1/6, −1/18, 1/9) in the conventional cell's reciprocal axes, interpolation gives 0.16i THz, and a supercell that holds that wave vector gives 0.23 THz. So that mode is an artefact of the interpolation. In F2-1 45% of the rms force at 300 K isn't harmonic, so its values at that temperature and above are rough. No separate long-range electric term is added to the phonons, so the splitting of longitudinal from transverse optical modes is missing at Γ and rough near it. Values above room temperature assume that the phase survives.

## Local structure and the atoms' vibrations of polymorph F2-1

The phonons here are calculated in the learned interatomic potential that was used for the structure search.

Total scattering and X-ray absorption fine structure see distances between atoms, blurred by vibration. Neighbours tend to move together, so the blur is less than their separate motions would give. For two atoms joined by the unit vector d, the mean square relative displacement is σ² = d·U₁·d + d·U₂·d − 2⟨(d·u₁)(d·u₂)⟩, where U is an atom's own mean square displacement and the last term is summed over all the phonons with their phases.

### Polymorph F2-1

The phonons are the learned potential's, from a supercell of 320 atoms and a mesh of 8×6×6 wave vectors. Distances are those of its static structure, with no thermal expansion.

#### Near contacts

Each row is a set of contacts that symmetry makes equal, in the first shell of its two elements. Two elements are listed if their shortest distance is within 1.25 times the larger of their nearest-neighbour distances. A shell ends at the widest gap in their distances that begins within 1.35 times the shortest. σ² is in Å². The last column is the share of the two atoms' separate motion at 300 K that their moving together removes.

| Pair | Length (Å) | In the primitive cell | σ² at 20 K | σ² at 100 K | σ² at 200 K | σ² at 300 K | σ² at 450 K | σ² at 600 K | Correlation |
| --- | --- | --- | --- | --- | --- | --- | --- | --- | --- |
| Na–O | 2.228 | 2 | 0.0052 | 0.0056 | 0.0073 | 0.0095 | 0.0131 | 0.0170 | 77% |
| Na–O | 2.245 | 2 | 0.0052 | 0.0059 | 0.0081 | 0.0108 | 0.0151 | 0.0196 | 71% |
| Na–O | 2.275 | 2 | 0.0055 | 0.0063 | 0.0088 | 0.0118 | 0.0167 | 0.0217 | 69% |
| Na–O | 2.277 | 2 | 0.0057 | 0.0066 | 0.0092 | 0.0123 | 0.0174 | 0.0227 | 74% |
| Na–O | 2.279 | 2 | 0.0058 | 0.0066 | 0.0091 | 0.0122 | 0.0172 | 0.0224 | 69% |
| Na–O | 2.287 | 2 | 0.0061 | 0.0069 | 0.0094 | 0.0127 | 0.0179 | 0.0233 | 74% |
| Na–O | 2.293 | 2 | 0.0058 | 0.0068 | 0.0096 | 0.0130 | 0.0185 | 0.0242 | 68% |
| Na–O | 2.294 | 2 | 0.0061 | 0.0070 | 0.0096 | 0.0128 | 0.0182 | 0.0237 | 74% |
| Sb–O | 1.872 | 2 | 0.0016 | 0.0016 | 0.0016 | 0.0017 | 0.0020 | 0.0023 | 94% |
| Sb–O | 1.873 | 2 | 0.0016 | 0.0016 | 0.0016 | 0.0017 | 0.0020 | 0.0023 | 95% |
| Sb–O | 1.873 | 2 | 0.0016 | 0.0016 | 0.0016 | 0.0017 | 0.0020 | 0.0023 | 94% |
| Sb–O | 1.875 | 2 | 0.0016 | 0.0016 | 0.0017 | 0.0017 | 0.0020 | 0.0024 | 93% |
| Sb–O | 1.875 | 2 | 0.0016 | 0.0016 | 0.0017 | 0.0017 | 0.0020 | 0.0023 | 93% |
| Sb–O | 1.875 | 2 | 0.0016 | 0.0016 | 0.0017 | 0.0017 | 0.0020 | 0.0024 | 94% |
| Sb–O | 1.877 | 2 | 0.0016 | 0.0016 | 0.0017 | 0.0018 | 0.0020 | 0.0024 | 94% |
| Sb–O | 1.878 | 2 | 0.0016 | 0.0016 | 0.0017 | 0.0018 | 0.0020 | 0.0024 | 93% |
| Sb–O | 1.879 | 2 | 0.0016 | 0.0016 | 0.0017 | 0.0018 | 0.0020 | 0.0024 | 93% |
| Sb–O | 1.879 | 2 | 0.0016 | 0.0016 | 0.0017 | 0.0018 | 0.0020 | 0.0024 | 94% |
| Sb–O | 1.880 | 2 | 0.0016 | 0.0016 | 0.0017 | 0.0018 | 0.0020 | 0.0024 | 95% |
| Sb–O | 1.880 | 2 | 0.0016 | 0.0016 | 0.0017 | 0.0018 | 0.0020 | 0.0024 | 95% |
| Sb–O | 1.880 | 2 | 0.0016 | 0.0016 | 0.0017 | 0.0018 | 0.0020 | 0.0024 | 94% |
| Sb–O | 1.881 | 2 | 0.0017 | 0.0017 | 0.0017 | 0.0018 | 0.0021 | 0.0024 | 94% |
| Sb–O | 1.881 | 2 | 0.0017 | 0.0017 | 0.0017 | 0.0018 | 0.0021 | 0.0024 | 93% |
| Sb–O | 1.882 | 2 | 0.0016 | 0.0017 | 0.0017 | 0.0018 | 0.0021 | 0.0024 | 94% |
| Cs–O | 2.842 | 2 | 0.0040 | 0.0064 | 0.0108 | 0.0153 | 0.0224 | 0.0295 | 57% |
| Cs–O | 2.862 | 2 | 0.0038 | 0.0060 | 0.0098 | 0.0140 | 0.0203 | 0.0267 | 55% |
| Cs–O | 2.880 | 2 | 0.0053 | 0.0071 | 0.0112 | 0.0158 | 0.0230 | 0.0303 | 69% |
| Cs–O | 2.881 | 2 | 0.0045 | 0.0075 | 0.0126 | 0.0181 | 0.0265 | 0.0350 | 58% |
| Cs–O | 2.886 | 2 | 0.0056 | 0.0077 | 0.0123 | 0.0174 | 0.0254 | 0.0335 | 79% |
| Cs–O | 2.908 | 2 | 0.0042 | 0.0074 | 0.0126 | 0.0181 | 0.0265 | 0.0350 | 52% |
| Cs–O | 2.912 | 2 | 0.0048 | 0.0078 | 0.0131 | 0.0188 | 0.0275 | 0.0363 | 57% |
| Cs–O | 2.926 | 2 | 0.0043 | 0.0080 | 0.0138 | 0.0199 | 0.0293 | 0.0387 | 43% |
| Cs–O | 2.956 | 2 | 0.0055 | 0.0096 | 0.0167 | 0.0242 | 0.0356 | 0.0472 | 59% |
| Cs–O | 2.988 | 2 | 0.0070 | 0.0119 | 0.0205 | 0.0297 | 0.0437 | 0.0579 | 65% |
| Cs–O | 2.990 | 2 | 0.0058 | 0.0103 | 0.0181 | 0.0262 | 0.0386 | 0.0511 | 48% |
| Cs–O | 3.013 | 2 | 0.0070 | 0.0100 | 0.0165 | 0.0237 | 0.0348 | 0.0460 | 61% |
| Cs–O | 3.024 | 2 | 0.0069 | 0.0097 | 0.0159 | 0.0228 | 0.0334 | 0.0442 | 60% |
| Cs–O | 3.025 | 2 | 0.0069 | 0.0098 | 0.0161 | 0.0231 | 0.0338 | 0.0447 | 58% |
| Cs–O | 3.027 | 2 | 0.0066 | 0.0093 | 0.0152 | 0.0217 | 0.0318 | 0.0421 | 55% |
| Cs–O | 3.032 | 2 | 0.0070 | 0.0100 | 0.0165 | 0.0237 | 0.0348 | 0.0461 | 55% |
| Cs–O | 3.036 | 2 | 0.0071 | 0.0105 | 0.0175 | 0.0252 | 0.0371 | 0.0491 | 55% |
| Cs–O | 3.037 | 2 | 0.0084 | 0.0156 | 0.0279 | 0.0408 | 0.0605 | 0.0803 | 68% |
| Cs–O | 3.039 | 2 | 0.0070 | 0.0100 | 0.0165 | 0.0236 | 0.0346 | 0.0458 | 54% |
| Cs–O | 3.072 | 2 | 0.0080 | 0.0123 | 0.0209 | 0.0303 | 0.0447 | 0.0592 | 48% |
| Cs–O | 3.080 | 2 | 0.0080 | 0.0127 | 0.0219 | 0.0317 | 0.0468 | 0.0620 | 44% |
| Cs–O | 3.082 | 2 | 0.0072 | 0.0170 | 0.0316 | 0.0466 | 0.0692 | 0.0919 | 28% |
| Cs–O | 3.083 | 2 | 0.0082 | 0.0136 | 0.0238 | 0.0346 | 0.0511 | 0.0678 | 59% |
| Cs–O | 3.086 | 2 | 0.0060 | 0.0130 | 0.0236 | 0.0346 | 0.0512 | 0.0679 | 32% |
| Cs–O | 3.096 | 2 | 0.0074 | 0.0112 | 0.0189 | 0.0273 | 0.0401 | 0.0531 | 49% |
| Cs–O | 3.100 | 2 | 0.0082 | 0.0132 | 0.0228 | 0.0331 | 0.0490 | 0.0649 | 44% |
| Cs–O | 3.120 | 2 | 0.0081 | 0.0124 | 0.0212 | 0.0307 | 0.0453 | 0.0600 | 43% |
| Cs–O | 3.122 | 2 | 0.0080 | 0.0156 | 0.0282 | 0.0413 | 0.0613 | 0.0814 | 44% |
| Cs–O | 3.133 | 2 | 0.0078 | 0.0124 | 0.0213 | 0.0308 | 0.0454 | 0.0602 | 43% |
| Cs–O | 3.144 | 2 | 0.0094 | 0.0218 | 0.0406 | 0.0598 | 0.0890 | 0.1184 | 35% |
| Cs–O | 3.151 | 2 | 0.0082 | 0.0130 | 0.0224 | 0.0325 | 0.0480 | 0.0636 | 35% |
| Cs–O | 3.154 | 2 | 0.0086 | 0.0140 | 0.0244 | 0.0354 | 0.0524 | 0.0695 | 42% |
| Cs–O | 3.162 | 2 | 0.0078 | 0.0128 | 0.0220 | 0.0318 | 0.0470 | 0.0623 | 41% |
| Cs–O | 3.201 | 2 | 0.0093 | 0.0220 | 0.0412 | 0.0608 | 0.0904 | 0.1202 | 39% |
| Cs–O | 3.201 | 2 | 0.0079 | 0.0134 | 0.0232 | 0.0337 | 0.0497 | 0.0659 | 40% |
| Cs–O | 3.210 | 2 | 0.0095 | 0.0231 | 0.0434 | 0.0641 | 0.0954 | 0.1269 | 25% |
| Cs–O | 3.210 | 2 | 0.0102 | 0.0198 | 0.0358 | 0.0526 | 0.0781 | 0.1038 | 36% |
| Cs–O | 3.219 | 2 | 0.0095 | 0.0180 | 0.0324 | 0.0475 | 0.0705 | 0.0936 | 40% |
| Cs–O | 3.253 | 2 | 0.0091 | 0.0167 | 0.0298 | 0.0436 | 0.0646 | 0.0858 | 28% |
| Cs–O | 3.258 | 2 | 0.0097 | 0.0177 | 0.0317 | 0.0464 | 0.0688 | 0.0913 | 31% |
| Cs–O | 3.260 | 2 | 0.0085 | 0.0149 | 0.0261 | 0.0381 | 0.0563 | 0.0747 | 34% |
| Cs–O | 3.260 | 2 | 0.0100 | 0.0194 | 0.0350 | 0.0514 | 0.0764 | 0.1015 | 20% |
| Cs–O | 3.265 | 2 | 0.0103 | 0.0200 | 0.0362 | 0.0532 | 0.0790 | 0.1050 | 28% |
| Cs–O | 3.270 | 2 | 0.0092 | 0.0164 | 0.0290 | 0.0424 | 0.0629 | 0.0835 | 20% |
| Cs–O | 3.272 | 2 | 0.0103 | 0.0210 | 0.0384 | 0.0565 | 0.0840 | 0.1117 | 31% |
| Cs–O | 3.275 | 2 | 0.0103 | 0.0198 | 0.0359 | 0.0527 | 0.0782 | 0.1039 | 16% |
| Cs–O | 3.277 | 2 | 0.0094 | 0.0165 | 0.0294 | 0.0430 | 0.0637 | 0.0845 | 30% |
| Cs–O | 3.312 | 2 | 0.0094 | 0.0183 | 0.0330 | 0.0484 | 0.0718 | 0.0954 | 22% |
| Cs–O | 3.327 | 2 | 0.0120 | 0.0260 | 0.0483 | 0.0713 | 0.1062 | 0.1413 | 8% |
| Cs–O | 3.328 | 2 | 0.0091 | 0.0165 | 0.0293 | 0.0429 | 0.0635 | 0.0844 | 27% |
| Cs–O | 3.339 | 2 | 0.0109 | 0.0247 | 0.0458 | 0.0676 | 0.1006 | 0.1338 | 18% |
| Cs–O | 3.339 | 2 | 0.0109 | 0.0229 | 0.0421 | 0.0621 | 0.0923 | 0.1227 | 18% |
| Cs–O | 3.340 | 2 | 0.0092 | 0.0177 | 0.0318 | 0.0466 | 0.0692 | 0.0919 | 13% |
| Cs–O | 3.343 | 2 | 0.0105 | 0.0212 | 0.0387 | 0.0570 | 0.0847 | 0.1125 | 13% |
| Cs–O | 3.382 | 2 | 0.0120 | 0.0270 | 0.0503 | 0.0744 | 0.1108 | 0.1474 | 8% |
| Cs–O | 3.411 | 2 | 0.0161 | 0.0452 | 0.0867 | 0.1289 | 0.1926 | 0.2565 | −14% |
| Cs–O | 3.413 | 2 | 0.0100 | 0.0197 | 0.0358 | 0.0525 | 0.0780 | 0.1037 | 11% |
| Cs–O | 3.436 | 2 | 0.0136 | 0.0334 | 0.0631 | 0.0934 | 0.1394 | 0.1855 | 8% |
| Cs–O | 3.490 | 2 | 0.0112 | 0.0241 | 0.0446 | 0.0657 | 0.0978 | 0.1300 | 5% |
| Cs–O | 3.505 | 2 | 0.0116 | 0.0251 | 0.0465 | 0.0686 | 0.1021 | 0.1358 | 8% |
| Cs–O | 3.539 | 2 | 0.0093 | 0.0182 | 0.0327 | 0.0480 | 0.0712 | 0.0946 | 17% |
| Cs–O | 3.548 | 2 | 0.0105 | 0.0219 | 0.0402 | 0.0592 | 0.0880 | 0.1170 | 8% |
| Cs–O | 3.569 | 2 | 0.0158 | 0.0455 | 0.0874 | 0.1300 | 0.1942 | 0.2585 | −16% |
| Cs–O | 3.597 | 2 | 0.0142 | 0.0369 | 0.0701 | 0.1041 | 0.1554 | 0.2068 | 1% |
| Cs–O | 3.620 | 2 | 0.0121 | 0.0280 | 0.0523 | 0.0774 | 0.1153 | 0.1534 | 3% |
| Cs–O | 3.642 | 2 | 0.0253 | 0.0883 | 0.1727 | 0.2580 | 0.3862 | 0.5146 | −36% |
| Cs–O | 3.651 | 2 | 0.0221 | 0.0731 | 0.1424 | 0.2125 | 0.3180 | 0.4236 | −18% |
| Cs–O | 3.701 | 2 | 0.0101 | 0.0230 | 0.0425 | 0.0627 | 0.0933 | 0.1240 | 5% |
| Cs–O | 3.706 | 2 | 0.0152 | 0.0430 | 0.0822 | 0.1222 | 0.1826 | 0.2431 | −1% |
| Cs–O | 3.707 | 2 | 0.0111 | 0.0270 | 0.0504 | 0.0745 | 0.1110 | 0.1477 | 11% |
| Cs–O | 3.742 | 2 | 0.0130 | 0.0309 | 0.0580 | 0.0859 | 0.1280 | 0.1704 | −16% |
| Cs–O | 3.747 | 2 | 0.0177 | 0.0551 | 0.1065 | 0.1587 | 0.2373 | 0.3160 | −27% |
| Cs–O | 3.772 | 2 | 0.0125 | 0.0301 | 0.0566 | 0.0838 | 0.1249 | 0.1662 | 3% |
| Cs–Na | 3.297 | 2 | 0.0050 | 0.0075 | 0.0125 | 0.0179 | 0.0263 | 0.0348 | 53% |
| Cs–Na | 3.386 | 2 | 0.0056 | 0.0089 | 0.0151 | 0.0218 | 0.0321 | 0.0426 | 53% |
| Cs–Na | 3.441 | 2 | 0.0060 | 0.0106 | 0.0185 | 0.0270 | 0.0399 | 0.0529 | 55% |
| Cs–Na | 3.454 | 2 | 0.0057 | 0.0094 | 0.0162 | 0.0235 | 0.0347 | 0.0460 | 46% |
| Cs–Na | 3.544 | 2 | 0.0061 | 0.0108 | 0.0190 | 0.0277 | 0.0410 | 0.0544 | 51% |
| Cs–Na | 3.584 | 2 | 0.0064 | 0.0117 | 0.0207 | 0.0303 | 0.0448 | 0.0595 | 41% |
| Cs–Na | 3.682 | 2 | 0.0062 | 0.0112 | 0.0198 | 0.0289 | 0.0428 | 0.0568 | 43% |
| Cs–Na | 3.763 | 2 | 0.0067 | 0.0141 | 0.0256 | 0.0376 | 0.0559 | 0.0742 | 42% |

Where a shell is narrow, a measurement sees its thermal σ² and the static variance of its lengths added together. By kind, and split at any gap of over 0.2 Å, these are:

| Pair | Contacts in the primitive cell | Mean length (Å) | Static variance (Å²) | Thermal σ² at 20 K (Å²) | At 300 K | Range of lengths (Å) | Range of σ² at 300 K |
| --- | --- | --- | --- | --- | --- | --- | --- |
| Na–O | 16 | 2.272 | 0.0005 | 0.0057 | 0.0119 | 2.228 to 2.294 | 0.0095 to 0.0130 |
| Sb–O | 32 | 1.877 | 0.0000 | 0.0016 | 0.0018 | 1.872 to 1.882 | 0.0017 to 0.0018 |
| Cs–O | 146 | 3.244 | 0.0611 | 0.0095 | 0.0543 | 2.842 to 3.772 | 0.0140 to 0.2580 |
| Cs–Na | 16 | 3.519 | 0.0210 | 0.0060 | 0.0268 | 3.297 to 3.763 | 0.0179 to 0.0376 |

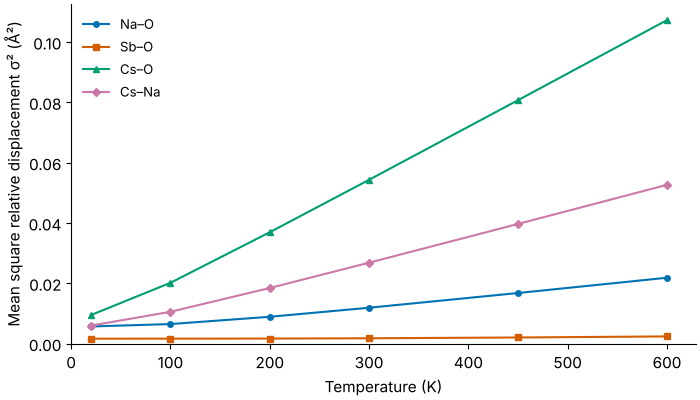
The mean σ² of each kind of near contact in F2-1. A stiff bond has a small value that rises slowly.

#### Pair distribution

Every pair within 13.5 Å adds a Gaussian of variance σ² at its distance. With ρᵢⱼ(r) the pairs of two elements per Å and per atom, each counted from both of its atoms, ρ the atoms per Å³ and w an element's weight, G(r) = Σ wᵢ·wⱼ·ρᵢⱼ(r)/(⟨w⟩²·r) − 4πr·ρ. Here ρ = 1/22.576. For X-rays w is taken as the atomic number, and for neutrons it is the natural element's scattering length in pymatgen's table. At 300 K, in 1/Å²:

| r (Å) | X-rays | neutrons |
| --- | --- | --- |
| 1.20 | −0.67 | −0.67 |
| 1.30 | −0.72 | −0.72 |
| 1.40 | −0.78 | −0.78 |
| 1.50 | −0.83 | −0.83 |
| 1.60 | −0.89 | −0.89 |
| 1.70 | −0.95 | −0.95 |
| 1.80 | −0.51 | 0.02 |
| 1.90 | 1.16 | 3.54 |
| 2.00 | −1.07 | −1.01 |
| 2.10 | −1.14 | −0.99 |
| 2.20 | −1.15 | −0.76 |
| 2.30 | −1.20 | −0.76 |
| 2.40 | −1.29 | −1.07 |
| 2.50 | −1.37 | −1.30 |
| 2.60 | −1.38 | −1.31 |
| 2.70 | −1.27 | −1.07 |
| 2.80 | −1.02 | −0.50 |
| 2.90 | −0.71 | 0.51 |
| 3.00 | −0.48 | 2.20 |
| 3.10 | −0.48 | 2.49 |
| 3.20 | −0.67 | 1.01 |
| 3.30 | −0.85 | 0.15 |
| 3.40 | −0.93 | −0.13 |
| 3.50 | −0.74 | −0.28 |
| 3.60 | 0.16 | −0.22 |
| 3.70 | 1.97 | 0.11 |
| 3.80 | 3.76 | 0.49 |
| 3.90 | 4.21 | 0.56 |
| 4.00 | 3.34 | 0.29 |
| 4.10 | 2.19 | −0.06 |
| 4.20 | 1.39 | −0.30 |
| 4.30 | 0.94 | −0.44 |
| 4.40 | 0.65 | −0.52 |
| 4.50 | 0.55 | −0.51 |
| 4.60 | 0.63 | −0.38 |
| 4.70 | 0.55 | −0.21 |
| 4.80 | 0.04 | −0.09 |
| 4.90 | −0.67 | −0.04 |
| 5.00 | −1.21 | −0.02 |
| 5.10 | −1.50 | 0.02 |
| 5.20 | −1.61 | 0.05 |
| 5.30 | −1.61 | 0.08 |
| 5.40 | −1.58 | 0.09 |
| 5.50 | −1.58 | 0.07 |
| 5.60 | −1.60 | −0.02 |
| 5.70 | −1.60 | −0.16 |
| 5.80 | −1.51 | −0.29 |
| 5.90 | −1.27 | −0.34 |
| 6.00 | −0.89 | −0.29 |
| 6.10 | −0.46 | −0.14 |
| 6.20 | −0.01 | 0.07 |
| 6.30 | 0.45 | 0.32 |
| 6.40 | 0.74 | 0.49 |
| 6.50 | 0.64 | 0.49 |
| 6.60 | 0.29 | 0.35 |
| 6.70 | −0.01 | 0.19 |
| 6.80 | −0.08 | 0.05 |
| 6.90 | 0.05 | −0.04 |
| 7.00 | 0.38 | −0.06 |
| 7.10 | 0.87 | 0.00 |
| 7.20 | 1.45 | 0.12 |
| 7.30 | 2.06 | 0.27 |
| 7.40 | 2.66 | 0.44 |
| 7.50 | 3.13 | 0.62 |
| 7.60 | 3.22 | 0.73 |
| 7.70 | 2.73 | 0.68 |
| 7.80 | 1.76 | 0.50 |
| 7.90 | 0.64 | 0.26 |
| 8.00 | −0.35 | 0.02 |

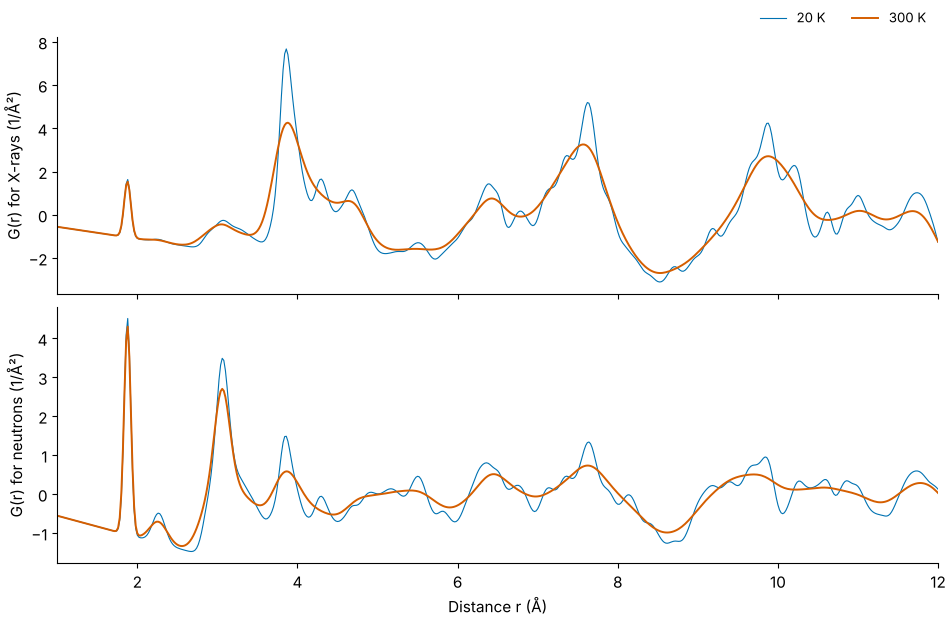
The reduced pair distribution function of F2-1 at 20 and 300 K, weighted for X-rays and for neutrons. The peaks' widths come from harmonic vibration alone, with no instrument's blur.

#### Kinetic energies and isotopes

An atom's kinetic energy K is half of its share of every mode's energy, and its mean force constant is its mass times its mean square angular frequency. K exceeds the classical 3kT/2 by an amount that, when hot, goes as the force constant over the mass, so among one element's sites the stiffest draws the heavy isotopes most. Modes too soft to count elsewhere are given their classical energy here. For a nominal isotope one unit heavier than the element's mean mass m, whether or not it has one, ln β = (K/kT − 3/2)/(m + 1), to first order in the mass. For the first site below at 300 K that is (52.013/25.852 − 1.5)/(16.00 + 1) = 30.12×10⁻³. Between two phases at equilibrium the difference of their 1000 ln β is the vibrational part of the fractionation, per thousand. In the heaviest elements the nucleus's size matters more.

| Element | Atoms | Nearest neighbour (Å) | K at 20 K (meV) | K at 300 K | K at 600 K | Force constant (N/m) | 1000 ln β at 300 K | At 600 K |
| --- | --- | --- | --- | --- | --- | --- | --- | --- |
| O | 2 | 1.873 | 34.550 | 52.013 | 84.939 | 196 | 30.12 | 8.40 |
| O | 2 | 1.873 | 32.598 | 51.568 | 84.734 | 191 | 29.10 | 8.17 |
| O | 2 | 1.879 | 34.195 | 51.696 | 84.734 | 190 | 29.40 | 8.17 |
| O | 2 | 1.880 | 32.970 | 51.332 | 84.554 | 185 | 28.57 | 7.96 |
| O | 2 | 1.880 | 32.323 | 51.131 | 84.448 | 183 | 28.11 | 7.84 |
| O | 2 | 1.875 | 34.105 | 51.547 | 84.651 | 188 | 29.06 | 8.07 |
| O | 2 | 1.875 | 33.491 | 51.368 | 84.564 | 185 | 28.65 | 7.97 |
| O | 2 | 1.878 | 33.253 | 51.142 | 84.418 | 181 | 28.14 | 7.81 |
| O | 2 | 1.881 | 32.808 | 50.897 | 84.272 | 177 | 27.58 | 7.64 |
| O | 2 | 1.882 | 34.491 | 51.622 | 84.672 | 188 | 29.23 | 8.10 |
| O | 2 | 1.880 | 32.971 | 51.346 | 84.566 | 186 | 28.60 | 7.98 |
| O | 2 | 1.872 | 33.101 | 51.254 | 84.505 | 184 | 28.39 | 7.91 |
| O | 2 | 1.881 | 34.320 | 51.394 | 84.533 | 184 | 28.71 | 7.94 |
| O | 2 | 1.879 | 32.979 | 51.269 | 84.517 | 184 | 28.42 | 7.92 |
| O | 2 | 1.875 | 33.278 | 51.309 | 84.530 | 185 | 28.51 | 7.93 |
| O | 2 | 1.877 | 33.035 | 51.102 | 84.401 | 181 | 28.04 | 7.79 |
| Na | 2 | 2.228 | 19.614 | 42.326 | 79.365 | 66 | 5.72 | 1.46 |
| Na | 2 | 2.245 | 19.237 | 42.199 | 79.299 | 64 | 5.52 | 1.41 |
| Sb | 2 | 1.872 | 20.110 | 45.055 | 81.025 | 697 | 1.98 | 0.55 |
| Sb | 2 | 1.873 | 20.147 | 45.080 | 81.041 | 700 | 1.99 | 0.55 |
| Sb | 2 | 1.875 | 20.096 | 45.037 | 81.013 | 694 | 1.97 | 0.54 |
| Sb | 2 | 1.875 | 20.047 | 45.014 | 80.998 | 691 | 1.97 | 0.54 |
| Cs | 2 | 3.032 | 5.875 | 39.098 | 77.716 | 34 | 0.09 | 0.02 |
| Cs | 2 | 2.880 | 7.098 | 39.262 | 77.799 | 51 | 0.14 | 0.04 |
| Cs | 2 | 2.862 | 6.528 | 39.180 | 77.758 | 43 | 0.12 | 0.03 |
| Cs | 2 | 2.842 | 6.196 | 39.136 | 77.736 | 38 | 0.10 | 0.03 |
| Cs | 2 | 3.100 | 6.073 | 39.114 | 77.725 | 36 | 0.10 | 0.02 |
| Cs | 2 | 3.025 | 5.972 | 39.108 | 77.721 | 35 | 0.10 | 0.02 |
| Cs | 2 | 3.072 | 5.903 | 39.094 | 77.714 | 33 | 0.09 | 0.02 |
| Cs | 2 | 2.912 | 5.803 | 39.097 | 77.716 | 34 | 0.09 | 0.02 |
| Cs | 2 | 2.881 | 5.542 | 39.062 | 77.699 | 30 | 0.08 | 0.02 |
| Cs | 2 | 2.886 | 6.652 | 39.217 | 77.776 | 47 | 0.13 | 0.03 |

### Limits

As a test, six supercells were drawn from the harmonic phonons' own distribution of displacements, with zero-point motion. This is the rms force that the harmonic constants miss in them, as a share of the whole, at the first of 100, 300 and 600 K where it passes 40%. A large share need not shift an element's mean frequency much.

| T (K) | All atoms of F2-1 | O | Na | Sb | Cs |
| --- | --- | --- | --- | --- | --- |
| 300 | 45% | 54% | 35% | 29% | 54% |

The motion is harmonic, so the peaks are symmetric. These values have no error bar of their own. With the force constants interpolated between the supercell's own wave vectors, F2-1 has imaginary modes down to 0.16i THz, which are left out of any sum that meets them. At q = (−1/6, −1/18, 1/9) in the conventional cell's reciprocal axes, interpolation gives 0.16i THz, and a supercell that holds that wave vector gives 0.23 THz. So that mode is an artefact of the interpolation. In F2-1 45% of the rms force at 300 K isn't harmonic, so its values at that temperature and above are rough. No separate long-range electric term is added to the phonons, so the splitting of longitudinal from transverse optical modes is missing at Γ and rough near it. The Cs–O shell has no clear end, as the next distance after 3.772 Å is 3.850 Å. The list of Cs–Na contacts stops at a gap after 3.763 Å. The next, at 4.109 Å, is still a close one, so the count doesn't give the coordination number.

## Optical properties of Cs5NaSb2O8 in polymorph F2-1

It is one ordered structure, in space group P-1.

#### Set-up

The cell has 64 atoms, and these vectors in Å, which fix the axes x, y and z and all fractional coordinates: a₁ = (10.6327, 0.0260, -0.0060); a₂ = (-3.1779, 10.5192, -0.0176); a₃ = (-3.6798, -5.2433, 12.9519). The ground state is that of r²SCAN+rVV10 in VASP, at 600 eV on a 3×3×2 mesh, with 520 valence electrons.

```
       N       E                     dE             d eps       ncg     rms          rms(c)
DAV:   1    -0.103826088752E+04   -0.10383E+04   -0.13503E+01 11220   0.218E+01    0.620E+00
DAV:   2    -0.103820932500E+04    0.51563E-01   -0.13785E+00 12885   0.100E+01    0.437E+00
DAV:   3    -0.103821306439E+04   -0.37394E-02   -0.58068E-01 13095   0.592E+00    0.197E+00
DAV:   4    -0.103818815039E+04    0.24914E-01   -0.14854E-01 12420   0.307E+00    0.183E+00
DAV:   5    -0.103819297245E+04   -0.48221E-02   -0.99845E-03 13020   0.922E-01    0.127E+00
DAV:   6    -0.103818819409E+04    0.47784E-02   -0.40336E-02 12420   0.151E+00    0.321E-01
DAV:   7    -0.103818825012E+04   -0.56032E-04   -0.59728E-03 11925   0.325E-01    0.218E-01
DAV:   8    -0.103818807037E+04    0.17975E-03   -0.57254E-04 11700   0.130E-01    0.955E-02
DAV:   9    -0.103818802516E+04    0.45207E-04   -0.19095E-04  8520   0.111E-01    0.202E-02
DAV:  10    -0.103818803100E+04   -0.58422E-05   -0.49449E-05  6195   0.458E-02
   1 F= -.10381880E+04 E0= -.10381880E+04  d E =-.294761E-16
```

Its density was then held while many empty bands were found on other meshes. ε₂ is the sum of the squared dipoles of all the vertical transitions at each energy, broadened by Gaussians of 0.1 eV, since tetrahedra need too much memory in so large a cell. This treats electrons and holes as independent, so it has no excitons, no local fields and no transitions that need a phonon. These are the optical run's main settings.

```
ENCUT = 600
NBANDS = 657
ISMEAR = 0
SIGMA = 0.1
METAGGA = R2SCAN
LUSE_VDW = True
BPARAM = 11.95
CPARAM = 0.0093
ICHARG = 11
LOPTICS = True
OMEGAMAX = 120
NEDOS = 12001
CSHIFT = 1e-06
```

#### Convergence

Both meshes are moved off Γ by half a step, along each axis that has more than one point. A point that lies right on a light band's edge gives that edge too much weight, and here the edge is at Γ.

On the 2×1×1 mesh VASP's real part begins with the static tensor:

```
  frequency dependent      REAL DIELECTRIC FUNCTION (independent particle, no local field effects) density-density
     E(ev)        X           Y           Z
    0.000000    3.065180    3.116979    3.066440
```

On the 3×2×2 mesh VASP's real part begins with the static tensor:

```
  frequency dependent      REAL DIELECTRIC FUNCTION (independent particle, no local field effects) density-density
     E(ev)        X           Y           Z
    0.000000    3.060268    3.078185    3.050592
```

| Mesh | Distinct points | Bands | Complete to (eV) | Least direct gap (eV) | ε₁(0) along x | Along y | Along z | Mean |
| --- | --- | --- | --- | --- | --- | --- | --- | --- |
| 2×1×1 | 1 | 660 | 20.94 | 3.768 | 3.065 | 3.117 | 3.066 | 3.083 |
| 3×2×2 | 6 | 660 | 20.82 | 3.828 | 3.060 | 3.078 | 3.050 | 3.063 |

A run is complete up to its top band's lowest level, measured from the valence top. VASP rounds the number of bands up to suit its processors, so two meshes can have unlike numbers. The finer mesh is the one used from here on. As a check, the static limit was also summed directly from the dipoles at the mesh's points, as ε = 1 + (8π e²/V) Σ w r²/ΔE, where r² is the squared dipole as a mean over x, y and z, with e² = 14.400 eV Å, V = 1448.40 Å³ and w each point's weight with its spins. That gives 3.063, against 3.063 from VASP. Up to 18 eV, where both runs are complete, this sum is 2.959 on the coarser mesh and 2.939 on the finer. The table shows how this sum and the oscillator strengths build up with the transitions' energy.

| Up to (eV) | ε₁(0) so far | Electrons' worth of strength |
| --- | --- | --- |
| 4 | 1.002 | 0.03 |
| 5 | 1.189 | 4.30 |
| 6 | 1.375 | 9.70 |
| 7 | 1.502 | 15.52 |
| 8 | 1.710 | 27.65 |
| 9 | 1.849 | 38.26 |
| 10 | 1.994 | 51.98 |
| 11 | 2.135 | 68.31 |
| 12 | 2.252 | 84.63 |
| 14 | 2.572 | 141.72 |
| 16 | 2.795 | 194.03 |
| 18 | 2.939 | 237.15 |
| 20 | 3.002 | 260.53 |
| 22 | 3.033 | 274.62 |
| 24 | 3.045 | 281.59 |
| 26 | 3.052 | 286.00 |
| 28 | 3.055 | 287.97 |
| 30 | 3.055 | 288.33 |
| all | 3.063 | 300.83 |

A complete set of bands would give about the cell's 520 electrons, so 219 are missing, all in transitions above 20.82 eV. One electron's strength at the energy ΔE adds (4π e² ħ²/mV)/ΔE² = 0.95 eV²/ΔE² to the static permittivity. So the permittivity here is too low, by at most 219 × 0.95/20.82² = 0.48, and by less as far as those transitions lie higher.

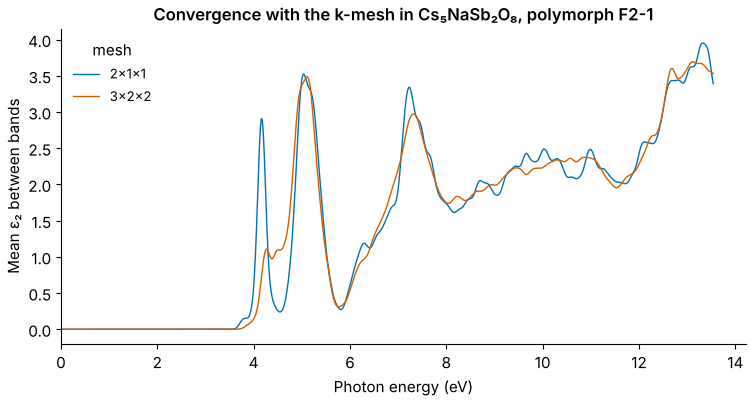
The mean ε₂ of transitions between bands on each k-mesh, as calculated, with no shift and no further smoothing.

#### The gap

The band edges were sought on the finer mesh and in a further run at the held density, at Γ and at the band edges' own points. These are VASP's levels in eV round the gap, where the edges and the least direct gap lie.

```
 k-point     2 :       0.3333    0.0000    0.5000
  band No.  band energies     occupation
    259       1.3142      2.00000
    260       1.3277      2.00000
    261       5.3433      0.00000
    262       5.6694      0.00000
 k-point     3 :       0.0000    0.0000    0.0000
  band No.  band energies     occupation
    259       1.3202      2.00000
    260       1.3246      2.00000
    261       4.8773      0.00000
    262       5.8905      0.00000
```

So r²SCAN+rVV10 has the valence top at (0.333, 0, 0.5) and the conduction bottom at Γ, and its gap is 4.8773 − 1.3277 = 3.550 eV. The least direct gap is 3.553 eV, at Γ.

A semilocal functional tends to make gaps too narrow, so the levels were calculated again in the hybrid HSE06. A gap needs fewer k-points than a spectrum does. It was run at 500 eV on a 2×2×1 mesh, with the band edges' own points added at no weight where the mesh lacks them. r²SCAN was run first with the same settings and no rVV10, to give the starting orbitals and a gap to compare with.

```
 k-point     5 :       0.3333    0.0000    0.5000
  band No.  band energies     occupation
    259       1.3385      2.00000
    260       1.3519      2.00000
    261       5.4163      0.00000
    262       5.7302      0.00000
 k-point     1 :       0.0000    0.0000    0.0000
  band No.  band energies     occupation
    259       1.3443      2.00000
    260       1.3489      2.00000
    261       4.9607      0.00000
    262       5.9399      0.00000
```

Its gap is 4.9607 − 1.3519 = 3.609 eV, and its least direct gap among these few points 3.612 eV. The hybrid then took these settings and cycles.

```
ENCUT = 500
NBANDS = 300
GGA = PE
LHFCALC = True
HFSCREEN = 0.20787
PRECFOCK = Fast
```

```
       N       E                     dE             d eps       ncg     rms          rms(c)
DAV:   1    -0.423700367539E+03   -0.42370E+03   -0.94305E+00  3900   0.154E+01    0.485E+01
DAV:   2    -0.423821749450E+03   -0.12138E+00   -0.79398E-01  5700   0.293E+00    0.453E+01
DAV:   3    -0.423823257764E+03   -0.15083E-02   -0.30914E-02  5700   0.608E-01    0.355E+01
DAV:   4    -0.423820583807E+03    0.26740E-02   -0.31488E-03  3300   0.209E-01    0.273E+01
DAV:   5    -0.423819121610E+03    0.14622E-02   -0.12750E-03  2400   0.181E-01    0.207E+01
DAV:   6    -0.423818503848E+03    0.61776E-03   -0.96532E-04  2400   0.318E-01    0.158E+01
DAV:   7    -0.423818304809E+03    0.19904E-03   -0.11242E-03  2400   0.240E-01
   1 F= -.42381830E+03 E0= -.42381830E+03  d E =-.108453E-28
```

These are its levels at every point that was run.

```
 k-point     1 :       0.0000    0.0000    0.0000
  band No.  band energies     occupation
    259       0.5404      2.00000
    260       0.5444      2.00000
    261       5.2010      0.00000
    262       6.3151      0.00000
 k-point     2 :       0.5000    0.0000    0.0000
  band No.  band energies     occupation
    259       0.5279      2.00000
    260       0.5459      2.00000
    261       5.8825      0.00000
    262       5.9934      0.00000
 k-point     3 :       0.0000    0.5000    0.0000
  band No.  band energies     occupation
    259       0.5092      2.00000
    260       0.5177      2.00000
    261       5.8672      0.00000
    262       5.9807      0.00000
 k-point     4 :       0.5000    0.5000    0.0000
  band No.  band energies     occupation
    259       0.4908      2.00000
    260       0.5189      2.00000
    261       5.9577      0.00000
    262       6.0402      0.00000
 k-point     5 :       0.3333    0.0000    0.5000
  band No.  band energies     occupation
    259       0.5329      2.00000
    260       0.5490      2.00000
    261       5.6979      0.00000
    262       6.0609      0.00000
```

The valence top lies at (0.333, 0, 0.5) and the conduction bottom at Γ, so the gap is 5.2010 − 0.5490 = 4.652 eV. Among these points the least direct gap is 4.657 eV, at Γ. At the same settings the hybrid thus changes the gap by +1.043 eV. Those settings, with no rVV10, a lower cutoff and fewer points, take the gap from r²SCAN+rVV10's 3.550 to 3.609 eV, which no error bar here covers. Against the gap of the spectrum's own bands, HSE06's lies 4.6520 − 3.5496 = 1.1024 eV higher. Moving all their empty levels up by that puts their least direct gap at 3.553 + 1.102 = 4.66 eV.

For an error bar both were run again on a 1×1×1 mesh. First r²SCAN, then HSE06:

```
 k-point     2 :       0.3333    0.0000    0.5000
  band No.  band energies     occupation
    259       1.3440      2.00000
    260       1.3578      2.00000
    261       5.4197      0.00000
    262       5.7336      0.00000
 k-point     1 :       0.0000    0.0000    0.0000
  band No.  band energies     occupation
    259       1.3503      2.00000
    260       1.3545      2.00000
    261       4.9637      0.00000
    262       5.9437      0.00000
```

```
 k-point     2 :       0.3333    0.0000    0.5000
  band No.  band energies     occupation
    259       0.5338      2.00000
    260       0.5499      2.00000
    261       5.7032      0.00000
    262       6.0651      0.00000
 k-point     1 :       0.0000    0.0000    0.0000
  band No.  band energies     occupation
    259       0.5410      2.00000
    260       0.5444      2.00000
    261       5.2094      0.00000
    262       6.3211      0.00000
```

Here the gaps are 4.9637 − 1.3578 = 3.606 eV and 5.2094 − 0.5499 = 4.659 eV, so the hybrid's change is +1.054 eV. HSE06's gaps on the two meshes differ by |4.6520 − 4.6595| = 0.0075 eV.

Heavy atoms' orbitals make up part of the band edges, so r²SCAN was also run with spinors and spin–orbit coupling, self-consistently on a 2×2×1 mesh with the band edges' own points added. Without the coupling it gave edges that are already printed above. These are the edges with it, where each level holds one electron.

```
 k-point     5 :       0.3333    0.0000    0.5000
  band No.  band energies     occupation
    517       1.3412      1.00000
    518       1.3412      1.00000
    519       1.3535      1.00000
    520       1.3535      1.00000
    521       5.4164      0.00000
    522       5.4164      0.00000
    523       5.7304      0.00000
    524       5.7304      0.00000
 k-point     1 :       0.0000    0.0000    0.0000
  band No.  band energies     occupation
    517       1.3476      1.00000
    518       1.3476      1.00000
    519       1.3501      1.00000
    520       1.3501      1.00000
    521       4.9603      0.00000
    522       4.9603      0.00000
    523       5.9397      0.00000
    524       5.9397      0.00000
```

The gap goes from 4.9607 − 1.3519 = 3.609 eV to 4.9603 − 1.3535 = 3.607 eV, a change of -0.002 eV. Added to HSE06's gap, that gives 4.65 eV. The spectrum below leaves the coupling out.

#### Which transitions are allowed

A transition's oscillator strength along an axis is f = ΔE |r|² / (ħ²/2m), with r the dipole between its two states, read from VASP's file WAVEDER. It is added up over degenerate levels, for one spin. ħ²/2m is 3.810 eV Å². Here and below, physical constants are CODATA's. V1 is the highest filled band and C1 the lowest empty one. Here a transition counts as allowed if f reaches 0.05 along some axis, as forbidden if it stays under 0.001, and as weak in between. These are the lowest at the points of the further run, among those from at most the 11 highest filled bands to at most the 7 lowest empty ones, with r²SCAN+rVV10's own energies.

At (0.167, -0.25, 0.25):

| ΔE (eV) | From | To | r² along x, y, z (Å²) | f along x | f along y | f along z | Kind |
| --- | --- | --- | --- | --- | --- | --- | --- |
| 3.828 | V1 (O p 91%) | C1 (O p 37%, Cs s 22%, Sb s 15% and O s 12%) | 0.0006, 0.0038, 0.0078 | 0.0006 | 0.0038 | 0.0079 | weak |
| 3.850 | V2 (O p 92%) | C1 (O p 37%, Cs s 22%, Sb s 15% and O s 12%) | 0.0006, 0.0250, 0.0036 | 0.0006 | 0.0253 | 0.0036 | weak |
| 3.865 | V3 (O p 92%) | C1 (O p 37%, Cs s 22%, Sb s 15% and O s 12%) | 0.0135, 0.0012, 0.0182 | 0.0137 | 0.0013 | 0.0184 | weak |
| 3.897 | V4 (O p 94%) | C1 (O p 37%, Cs s 22%, Sb s 15% and O s 12%) | 0.0000, 0.0021, 0.0008 | 0.0000 | 0.0021 | 0.0008 | weak |
| 3.905 | V5 (O p 94%) | C1 (O p 37%, Cs s 22%, Sb s 15% and O s 12%) | 0.0001, 0.0021, 0.0007 | 0.0001 | 0.0022 | 0.0007 | weak |
| 3.933 | V6 (O p 93%) | C1 (O p 37%, Cs s 22%, Sb s 15% and O s 12%) | 0.0015, 0.0000, 0.0021 | 0.0016 | 0.0000 | 0.0022 | weak |
| 3.945 | V7 (O p 93%) | C1 (O p 37%, Cs s 22%, Sb s 15% and O s 12%) | 0.0080, 0.0113, 0.0036 | 0.0083 | 0.0117 | 0.0038 | weak |
| 3.957 | V8 (O p 93%) | C1 (O p 37%, Cs s 22%, Sb s 15% and O s 12%) | 0.0024, 0.0006, 0.0021 | 0.0025 | 0.0006 | 0.0022 | weak |
| 3.963 | V9 (O p 92%) | C1 (O p 37%, Cs s 22%, Sb s 15% and O s 12%) | 0.0000, 0.0001, 0.0001 | 0.0000 | 0.0001 | 0.0001 | forbidden |
| 3.985 | V10 (O p 92%) | C1 (O p 37%, Cs s 22%, Sb s 15% and O s 12%) | 0.0080, 0.0000, 0.0043 | 0.0084 | 0.0000 | 0.0045 | weak |
| 3.996 | V11 (O p 93%) | C1 (O p 37%, Cs s 22%, Sb s 15% and O s 12%) | 0.0001, 0.0030, 0.0026 | 0.0001 | 0.0032 | 0.0027 | weak |
| 4.481 | V1 (O p 91%) | C2 (O p 46% and Sb s 18%) | 0.0027, 0.0194, 0.0029 | 0.0031 | 0.0229 | 0.0035 | weak |

At (0.333, 0, 0.5):

| ΔE (eV) | From | To | r² along x, y, z (Å²) | f along x | f along y | f along z | Kind |
| --- | --- | --- | --- | --- | --- | --- | --- |
| 4.016 | V1 (O p 92%) | C1 (O p 40%, Cs s 18%, Sb s 16% and O s 11%) | 0.0000, 0.0332, 0.0005 | 0.0000 | 0.0350 | 0.0005 | weak |
| 4.029 | V2 (O p 92%) | C1 (O p 40%, Cs s 18%, Sb s 16% and O s 11%) | 0.0054, 0.0182, 0.0024 | 0.0057 | 0.0193 | 0.0026 | weak |
| 4.070 | V3 (O p 91%) | C1 (O p 40%, Cs s 18%, Sb s 16% and O s 11%) | 0.0055, 0.0019, 0.0199 | 0.0059 | 0.0020 | 0.0213 | weak |
| 4.104 | V4 (O p 94%) | C1 (O p 40%, Cs s 18%, Sb s 16% and O s 11%) | 0.0001, 0.0022, 0.0088 | 0.0001 | 0.0024 | 0.0095 | weak |
| 4.114 | V5 (O p 93%) | C1 (O p 40%, Cs s 18%, Sb s 16% and O s 11%) | 0.0016, 0.0000, 0.0002 | 0.0017 | 0.0000 | 0.0002 | weak |
| 4.124 | V6 (O p 93%) | C1 (O p 40%, Cs s 18%, Sb s 16% and O s 11%) | 0.0022, 0.0043, 0.0051 | 0.0024 | 0.0047 | 0.0055 | weak |
| 4.148 | V7 (O p 93%) | C1 (O p 40%, Cs s 18%, Sb s 16% and O s 11%) | 0.0075, 0.0045, 0.0095 | 0.0082 | 0.0049 | 0.0103 | weak |
| 4.161 | V8 (O p 92%) | C1 (O p 40%, Cs s 18%, Sb s 16% and O s 11%) | 0.0022, 0.0004, 0.0056 | 0.0024 | 0.0005 | 0.0061 | weak |
| 4.177 | V9 (O p 93%) | C1 (O p 40%, Cs s 18%, Sb s 16% and O s 11%) | 0.0049, 0.0025, 0.0015 | 0.0054 | 0.0027 | 0.0016 | weak |
| 4.183 | V10 (O p 93%) | C1 (O p 40%, Cs s 18%, Sb s 16% and O s 11%) | 0.0111, 0.0051, 0.0076 | 0.0122 | 0.0056 | 0.0083 | weak |
| 4.201 | V11 (O p 93%) | C1 (O p 40%, Cs s 18%, Sb s 16% and O s 11%) | 0.0001, 0.0140, 0.0000 | 0.0001 | 0.0154 | 0.0000 | weak |
| 4.342 | V1 (O p 92%) | C2 (O p 44% and Sb s 18%) | 0.0001, 0.0166, 0.0000 | 0.0001 | 0.0190 | 0.0001 | weak |

At Γ:

| ΔE (eV) | From | To | r² along x, y, z (Å²) | f along x | f along y | f along z | Kind |
| --- | --- | --- | --- | --- | --- | --- | --- |
| 3.553 | V1 (O p 92%) | C1 (O p 33%, Cs s 28%, Sb s 15% and O s 13%) | 0.0000, 0.0000, 0.0000 | 0.0000 | 0.0000 | 0.0000 | forbidden |
| 3.557 | V2 (O p 92%) | C1 (O p 33%, Cs s 28%, Sb s 15% and O s 13%) | 0.0015, 0.0556, 0.0002 | 0.0014 | 0.0519 | 0.0002 | allowed |
| 3.591 | V3 (O p 92%) | C1 (O p 33%, Cs s 28%, Sb s 15% and O s 13%) | 0.0018, 0.0025, 0.0427 | 0.0017 | 0.0024 | 0.0402 | weak |
| 3.630 | V4 (O p 94%) | C1 (O p 33%, Cs s 28%, Sb s 15% and O s 13%) | 0.0000, 0.0000, 0.0000 | 0.0000 | 0.0000 | 0.0000 | forbidden |
| 3.640 | V5 (O p 95%) | C1 (O p 33%, Cs s 28%, Sb s 15% and O s 13%) | 0.0009, 0.0026, 0.0053 | 0.0008 | 0.0025 | 0.0050 | weak |
| 3.665 | V6 (O p 93%) | C1 (O p 33%, Cs s 28%, Sb s 15% and O s 13%) | 0.0000, 0.0021, 0.0131 | 0.0000 | 0.0020 | 0.0126 | weak |
| 3.688 | V7 (O p 92%) | C1 (O p 33%, Cs s 28%, Sb s 15% and O s 13%) | 0.0000, 0.0000, 0.0000 | 0.0000 | 0.0000 | 0.0000 | forbidden |
| 3.691 | V8 (O p 92%) | C1 (O p 33%, Cs s 28%, Sb s 15% and O s 13%) | 0.0405, 0.0157, 0.0002 | 0.0393 | 0.0152 | 0.0002 | weak |
| 3.697 | V9 (O p 93%) | C1 (O p 33%, Cs s 28%, Sb s 15% and O s 13%) | 0.0164, 0.0001, 0.0054 | 0.0159 | 0.0001 | 0.0053 | weak |
| 3.710 | V10 (O p 92%) | C1 (O p 33%, Cs s 28%, Sb s 15% and O s 13%) | 0.0000, 0.0000, 0.0000 | 0.0000 | 0.0000 | 0.0000 | forbidden |
| 3.728 | V11 (O p 93%) | C1 (O p 33%, Cs s 28%, Sb s 15% and O s 13%) | 0.0000, 0.0000, 0.0000 | 0.0000 | 0.0000 | 0.0000 | forbidden |
| 4.566 | V1 (O p 92%) | C2 (O p 48% and Sb s 19%) | 0.0014, 0.0453, 0.0002 | 0.0017 | 0.0543 | 0.0002 | allowed |

The lowest transition, at Γ, goes from O p 92% to O p 33%, Cs s 28%, Sb s 15% and O s 13%. It is forbidden. The lowest allowed one at the points listed lies 0.004 eV higher, at Γ.

#### The spectrum

These are rows of VASP's imaginary part, every 0.1 eV and then every 0.5, on the 3×2×2 mesh, from just under the gap, before any shift.

```
  frequency dependent IMAGINARY DIELECTRIC FUNCTION (independent particle, no local field effects) density-density
     E(ev)      X         Y         Z
    3.300000    0.000000    0.000000    0.000000
    3.400000    0.000000    0.000000    0.000000
    3.500000    0.000000    0.000000    0.000000
    3.600000    0.000017    0.000059    0.000055
    3.700000    0.001308    0.003285    0.002957
    3.800000    0.018030    0.031351    0.031021
    3.900000    0.066506    0.068070    0.091998
    4.000000    0.147993    0.109606    0.171080
    4.100000    0.430146    0.326788    0.379411
    4.200000    1.018311    0.792656    0.950035
    4.300000    0.991491    1.045696    1.227140
    4.400000    0.928389    1.104223    0.894364
    4.500000    1.058433    1.299188    0.928925
    4.600000    0.954279    1.369883    1.053463
    4.700000    1.246220    1.535943    1.329196
    4.800000    2.125171    2.025188    1.936973
    4.900000    2.934083    2.807384    3.085883
    5.000000    3.202679    3.243219    3.670254
    5.100000    3.382084    3.539057    3.554997
    5.200000    3.075369    3.393785    3.153881
    5.300000    2.439487    2.520203    2.174481
    5.400000    1.683495    1.814099    1.356279
    5.500000    1.058445    1.184135    0.917650
    5.600000    0.610676    0.638426    0.596491
    5.700000    0.413283    0.283486    0.346417
    5.800000    0.439024    0.215884    0.293048
    5.900000    0.473489    0.328496    0.329398
    6.000000    0.583332    0.575225    0.459354
    6.100000    0.777285    0.790448    0.663520
    6.200000    0.953931    0.909020    0.842910
    6.300000    0.994865    0.981176    0.936663
    6.400000    1.089597    1.154139    1.021648
    6.500000    1.296781    1.409262    1.152415
    6.600000    1.461342    1.565444    1.292809
    6.700000    1.555456    1.761801    1.431226
    6.800000    1.698525    1.945797    1.657315
    6.900000    1.963534    2.094344    1.903827
    7.000000    2.130657    2.377901    2.123116
    7.100000    2.392758    2.720380    2.372202
    7.200000    2.748538    3.151148    2.557946
    7.300000    2.996147    3.219121    2.685273
    7.400000    2.869836    2.948158    2.881360
    7.500000    2.508034    2.617071    2.831460
    7.600000    2.270115    2.385187    2.596063
    7.700000    2.019306    2.172329    2.390992
    7.800000    1.869158    1.921175    2.147577
    7.900000    1.938674    1.633355    1.904369
    8.000000    1.932079    1.549154    1.770664
    8.100000    1.827208    1.660460    1.788624
    8.200000    1.813096    1.721848    1.947494
    8.300000    1.820167    1.667515    1.949266
    8.400000    1.787087    1.704541    1.840404
    8.500000    1.836071    1.819275    1.815498
    8.600000    1.946490    1.898159    1.836816
    8.700000    1.992270    1.851554    1.877910
    8.800000    2.006636    1.850038    1.944628
    8.900000    2.049479    1.876244    2.058977
    9.000000    2.026081    1.901860    2.039012
    9.100000    2.037225    1.952020    2.070761
    9.200000    2.135299    2.049407    2.127148
    9.300000    2.217704    2.168631    2.120435
    9.400000    2.313771    2.164556    2.186465
    9.500000    2.299052    2.139295    2.216728
    9.600000    2.263394    2.094503    2.151710
    9.700000    2.285877    2.044515    2.128493
    9.800000    2.311074    2.120402    2.202999
    9.900000    2.231775    2.164043    2.290430
   10.000000    2.191483    2.164506    2.363503
   10.100000    2.317676    2.141599    2.385411
   10.200000    2.327810    2.195214    2.409539
   10.300000    2.333428    2.329955    2.331511
   10.400000    2.311038    2.330422    2.325004
   10.500000    2.203602    2.368363    2.435152
   10.600000    2.218563    2.474448    2.368464
   10.700000    2.245749    2.450585    2.249457
   10.800000    2.333537    2.421963    2.316364
   10.900000    2.351568    2.406039    2.341222
   11.000000    2.317797    2.413085    2.361089
   11.100000    2.322971    2.340309    2.330275
   11.200000    2.246678    2.241304    2.207092
   11.300000    2.056429    2.186746    2.088266
   11.400000    1.947863    2.127057    2.008091
   11.500000    1.935832    2.005862    1.933208
   11.600000    2.003039    2.016520    1.926759
   11.700000    2.075665    2.071443    2.048692
   11.800000    2.085852    2.153035    2.135679
   11.900000    2.099166    2.217082    2.191771
   12.000000    2.211526    2.386663    2.258509
   12.100000    2.390291    2.601543    2.279659
   12.200000    2.696752    2.794175    2.289663
   12.300000    2.854515    2.736914    2.424106
   12.400000    3.023002    2.754976    2.465103
   12.500000    3.422032    3.024322    2.670405
   12.600000    3.840733    3.377593    3.093687
   12.700000    3.902883    3.568977    3.325453
   12.800000    3.531152    3.561815    3.337090
   12.900000    3.381761    3.548420    3.539970
   13.000000    3.407449    3.684738    3.696384
   13.100000    3.580082    3.801077    3.679031
   13.200000    3.620050    3.745043    3.640723
   13.300000    3.610614    3.716768    3.681537
   13.400000    3.492588    3.648356    3.658040
   13.500000    3.362756    3.548642    3.721080
   14.000000    3.056991    2.961701    3.214110
   14.500000    2.948022    2.717304    2.716470
   15.000000    2.571779    2.511309    2.588043
   15.500000    2.364043    2.393479    2.517092
   16.000000    2.177956    2.364370    2.521444
   16.500000    2.131526    2.255068    2.217503
   17.000000    2.099859    1.961685    2.087479
   17.500000    1.682784    1.561294    1.516784
   18.000000    1.201419    1.321501    1.299772
   18.500000    1.071321    1.094725    1.062275
   19.000000    0.886194    0.962300    0.919458
   19.500000    0.765665    0.770593    0.747183
   20.000000    0.666041    0.646967    0.640005
   20.500000    0.632631    0.642609    0.631621
```

Every transition under 30 eV was moved up by the 1.102 eV that brings the gap to HSE06's, with its dipole kept, and ε₁ was found again. That takes the mean static permittivity from 3.06 to 2.84, with principal values from 2.83 to 2.86.

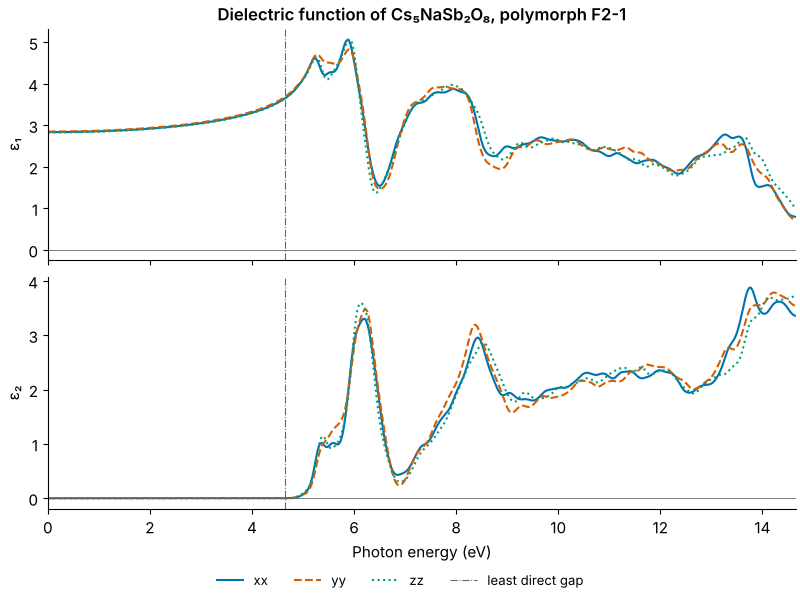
The real (top) and imaginary (bottom) diagonal parts of the dielectric tensor from independent transitions in r²SCAN+rVV10, moved up by 1.10 eV to HSE06's gap, smoothed by 0.05 eV.

The table gives the tensor that results, in the axes above, each value as a mean over 0.02 eV. The complex index is n + ik = √ε, the absorption coefficient is α = 4πk/λ, and the reflectance face on is |(√ε − 1)/(√ε + 1)|². In the table n, k and α are those of the mean of the tensor's diagonal, and R is the mean over its three principal polarisations.

| Energy (eV) | ε₁ xx | ε₁ yy | ε₁ zz | ε₁ xy | ε₁ xz | ε₁ yz | ε₂ xx | ε₂ yy | ε₂ zz | ε₂ xy | ε₂ xz | ε₂ yz | n | k | α (1/µm) | R (%) |
| --- | --- | --- | --- | --- | --- | --- | --- | --- | --- | --- | --- | --- | --- | --- | --- | --- |
| 0.0 | 2.84 | 2.85 | 2.83 | -0.01 | 0.00 | 0.00 | 0.00 | 0.00 | 0.00 | 0.00 | 0.00 | 0.00 | 1.685 | 0.000 | 0.00 | 6.5 |
| 0.5 | 2.84 | 2.86 | 2.83 | -0.01 | 0.00 | 0.00 | 0.00 | 0.00 | 0.00 | 0.00 | 0.00 | 0.00 | 1.687 | 0.000 | 0.00 | 6.5 |
| 1.0 | 2.86 | 2.87 | 2.85 | -0.01 | 0.00 | 0.00 | 0.00 | 0.00 | 0.00 | 0.00 | 0.00 | 0.00 | 1.691 | 0.000 | 0.00 | 6.6 |
| 1.5 | 2.88 | 2.90 | 2.87 | -0.01 | 0.00 | 0.00 | 0.00 | 0.00 | 0.00 | 0.00 | 0.00 | 0.00 | 1.699 | 0.000 | 0.00 | 6.7 |
| 2.0 | 2.92 | 2.94 | 2.91 | -0.01 | 0.00 | -0.01 | 0.00 | 0.00 | 0.00 | 0.00 | 0.00 | 0.00 | 1.710 | 0.000 | 0.00 | 6.9 |
| 2.5 | 2.98 | 2.99 | 2.97 | -0.01 | 0.00 | -0.01 | 0.00 | 0.00 | 0.00 | 0.00 | 0.00 | 0.00 | 1.726 | 0.000 | 0.00 | 7.1 |
| 3.0 | 3.05 | 3.07 | 3.04 | -0.01 | 0.00 | -0.01 | 0.00 | 0.00 | 0.00 | 0.00 | 0.00 | 0.00 | 1.748 | 0.000 | 0.00 | 7.4 |
| 3.5 | 3.15 | 3.18 | 3.14 | -0.01 | 0.00 | -0.01 | 0.00 | 0.00 | 0.00 | 0.00 | 0.00 | 0.00 | 1.777 | 0.000 | 0.00 | 7.8 |
| 3.7 | 3.21 | 3.23 | 3.20 | -0.01 | 0.00 | -0.01 | 0.00 | 0.00 | 0.00 | 0.00 | 0.00 | 0.00 | 1.792 | 0.000 | 0.00 | 8.0 |
| 3.8 | 3.24 | 3.26 | 3.23 | -0.01 | 0.00 | -0.01 | 0.00 | 0.00 | 0.00 | 0.00 | 0.00 | 0.00 | 1.800 | 0.000 | 0.00 | 8.2 |
| 3.9 | 3.27 | 3.29 | 3.26 | -0.01 | -0.01 | -0.01 | 0.00 | 0.00 | 0.00 | 0.00 | 0.00 | 0.00 | 1.809 | 0.000 | 0.00 | 8.3 |
| 4.0 | 3.30 | 3.33 | 3.29 | -0.01 | -0.01 | -0.01 | 0.00 | 0.00 | 0.00 | 0.00 | 0.00 | 0.00 | 1.819 | 0.000 | 0.00 | 8.4 |
| 4.1 | 3.34 | 3.37 | 3.33 | -0.01 | -0.01 | -0.01 | 0.00 | 0.00 | 0.00 | 0.00 | 0.00 | 0.00 | 1.830 | 0.000 | 0.00 | 8.6 |
| 4.2 | 3.38 | 3.41 | 3.37 | -0.01 | -0.01 | -0.01 | 0.00 | 0.00 | 0.00 | 0.00 | 0.00 | 0.00 | 1.841 | 0.000 | 0.00 | 8.8 |
| 4.3 | 3.43 | 3.46 | 3.42 | -0.01 | -0.01 | -0.01 | 0.00 | 0.00 | 0.00 | 0.00 | 0.00 | 0.00 | 1.854 | 0.000 | 0.00 | 9.0 |
| 4.4 | 3.48 | 3.51 | 3.47 | -0.01 | -0.01 | -0.01 | 0.00 | 0.00 | 0.00 | 0.00 | 0.00 | 0.00 | 1.868 | 0.000 | 0.00 | 9.2 |
| 4.5 | 3.54 | 3.58 | 3.54 | -0.01 | -0.01 | -0.01 | 0.00 | 0.00 | 0.00 | 0.00 | 0.00 | 0.00 | 1.885 | 0.000 | 0.00 | 9.4 |
| 4.6 | 3.61 | 3.65 | 3.61 | -0.01 | -0.01 | -0.01 | 0.00 | 0.00 | 0.00 | 0.00 | 0.00 | 0.00 | 1.903 | 0.000 | 0.00 | 9.7 |
| 4.7 | 3.70 | 3.73 | 3.69 | -0.01 | -0.01 | 0.00 | 0.00 | 0.00 | 0.00 | 0.00 | 0.00 | 0.00 | 1.925 | 0.000 | 0.00 | 10.0 |
| 4.8 | 3.80 | 3.84 | 3.80 | -0.02 | -0.01 | 0.00 | 0.00 | 0.00 | 0.00 | 0.00 | 0.00 | 0.00 | 1.953 | 0.001 | 0.03 | 10.4 |
| 4.9 | 3.94 | 3.97 | 3.94 | -0.02 | -0.01 | 0.01 | 0.02 | 0.03 | 0.03 | 0.00 | -0.01 | 0.01 | 1.988 | 0.007 | 0.33 | 10.9 |
| 5.0 | 4.10 | 4.11 | 4.09 | -0.01 | 0.02 | 0.01 | 0.07 | 0.07 | 0.09 | -0.02 | -0.01 | 0.02 | 2.026 | 0.018 | 0.93 | 11.5 |
| 5.1 | 4.32 | 4.33 | 4.29 | 0.02 | 0.05 | 0.02 | 0.14 | 0.11 | 0.17 | 0.00 | 0.03 | 0.05 | 2.077 | 0.033 | 1.73 | 12.3 |
| 5.2 | 4.64 | 4.64 | 4.58 | -0.01 | -0.01 | -0.02 | 0.42 | 0.32 | 0.37 | 0.05 | 0.13 | 0.12 | 2.151 | 0.087 | 4.56 | 13.4 |
| 5.3 | 4.54 | 4.74 | 4.69 | -0.06 | -0.17 | -0.18 | 1.01 | 0.79 | 0.94 | 0.05 | 0.03 | 0.10 | 2.168 | 0.211 | 11.32 | 14.0 |
| 5.4 | 4.15 | 4.52 | 4.17 | -0.14 | -0.03 | -0.18 | 0.99 | 1.04 | 1.22 | -0.01 | -0.12 | -0.12 | 2.085 | 0.260 | 14.24 | 13.0 |
| 5.5 | 4.30 | 4.53 | 4.09 | -0.04 | 0.03 | -0.02 | 0.93 | 1.11 | 0.91 | -0.15 | 0.01 | -0.10 | 2.088 | 0.235 | 13.09 | 12.9 |
| 5.6 | 4.25 | 4.47 | 4.31 | 0.07 | -0.06 | -0.03 | 1.05 | 1.29 | 0.93 | -0.02 | 0.00 | -0.11 | 2.100 | 0.260 | 14.77 | 13.2 |
| 5.7 | 4.45 | 4.49 | 4.53 | -0.05 | -0.03 | 0.11 | 0.95 | 1.36 | 1.04 | -0.01 | -0.08 | -0.10 | 2.135 | 0.262 | 15.13 | 13.7 |
| 5.8 | 4.92 | 4.67 | 4.80 | -0.02 | 0.10 | 0.13 | 1.23 | 1.51 | 1.31 | -0.15 | -0.04 | 0.14 | 2.212 | 0.305 | 17.94 | 15.0 |
| 5.9 | 5.15 | 4.89 | 5.15 | 0.24 | 0.03 | -0.19 | 2.10 | 2.01 | 1.93 | -0.13 | 0.17 | 0.21 | 2.293 | 0.439 | 26.27 | 16.9 |
| 6.0 | 4.55 | 4.65 | 4.88 | 0.32 | -0.23 | -0.31 | 2.95 | 2.82 | 3.08 | 0.24 | 0.10 | -0.11 | 2.263 | 0.652 | 39.67 | 18.2 |
| 6.1 | 3.82 | 3.95 | 3.72 | -0.10 | -0.26 | -0.13 | 3.18 | 3.25 | 3.66 | 0.49 | -0.15 | -0.24 | 2.113 | 0.796 | 49.21 | 18.2 |
| 6.2 | 3.11 | 3.25 | 2.78 | -0.43 | -0.06 | -0.01 | 3.37 | 3.52 | 3.55 | 0.14 | -0.35 | -0.31 | 1.958 | 0.889 | 55.85 | 18.0 |
| 6.3 | 2.22 | 2.17 | 1.80 | -0.26 | 0.21 | 0.20 | 3.08 | 3.38 | 3.15 | -0.13 | -0.20 | -0.21 | 1.714 | 0.934 | 59.66 | 16.9 |
| 6.4 | 1.69 | 1.55 | 1.32 | -0.16 | 0.15 | 0.17 | 2.46 | 2.54 | 2.18 | -0.18 | -0.04 | -0.05 | 1.476 | 0.810 | 52.57 | 13.1 |
| 6.5 | 1.49 | 1.45 | 1.45 | -0.01 | 0.14 | 0.16 | 1.71 | 1.83 | 1.38 | -0.17 | 0.00 | -0.01 | 1.352 | 0.606 | 39.94 | 8.4 |
| 6.6 | 1.68 | 1.52 | 1.74 | 0.03 | 0.10 | 0.09 | 1.07 | 1.21 | 0.93 | -0.06 | 0.05 | 0.06 | 1.343 | 0.398 | 26.63 | 4.9 |
| 6.7 | 2.01 | 1.77 | 2.00 | -0.04 | 0.06 | 0.03 | 0.62 | 0.66 | 0.61 | -0.01 | 0.08 | 0.03 | 1.406 | 0.224 | 15.19 | 3.7 |
| 6.8 | 2.47 | 2.27 | 2.35 | -0.06 | -0.01 | 0.03 | 0.42 | 0.29 | 0.35 | -0.07 | 0.09 | 0.00 | 1.542 | 0.114 | 7.86 | 4.7 |
| 6.9 | 2.82 | 2.77 | 2.75 | -0.04 | -0.07 | 0.06 | 0.44 | 0.22 | 0.29 | -0.06 | 0.00 | -0.03 | 1.670 | 0.094 | 6.58 | 6.4 |
| 7.0 | 3.08 | 3.19 | 3.06 | -0.07 | 0.01 | 0.12 | 0.47 | 0.32 | 0.33 | -0.06 | -0.08 | 0.00 | 1.767 | 0.106 | 7.52 | 7.8 |
| 7.1 | 3.34 | 3.47 | 3.35 | -0.08 | 0.09 | 0.12 | 0.58 | 0.57 | 0.46 | -0.11 | -0.01 | 0.09 | 1.846 | 0.144 | 10.40 | 9.1 |
| 7.2 | 3.51 | 3.56 | 3.52 | -0.02 | 0.07 | 0.03 | 0.77 | 0.79 | 0.66 | -0.17 | 0.05 | 0.15 | 1.889 | 0.196 | 14.30 | 9.9 |
| 7.3 | 3.55 | 3.61 | 3.58 | 0.06 | 0.02 | -0.05 | 0.95 | 0.91 | 0.84 | -0.13 | 0.08 | 0.09 | 1.907 | 0.236 | 17.45 | 10.3 |
| 7.4 | 3.57 | 3.72 | 3.62 | 0.04 | -0.03 | -0.04 | 1.00 | 0.98 | 0.93 | -0.09 | 0.06 | 0.04 | 1.923 | 0.252 | 18.92 | 10.6 |
| 7.5 | 3.73 | 3.88 | 3.70 | 0.05 | -0.02 | -0.04 | 1.08 | 1.15 | 1.02 | -0.09 | 0.03 | 0.05 | 1.962 | 0.276 | 21.00 | 11.3 |
| 7.6 | 3.80 | 3.92 | 3.79 | 0.05 | -0.04 | -0.05 | 1.29 | 1.40 | 1.16 | -0.07 | 0.05 | 0.01 | 1.985 | 0.323 | 24.91 | 11.9 |
| 7.7 | 3.79 | 3.91 | 3.84 | 0.06 | -0.09 | 0.01 | 1.45 | 1.55 | 1.29 | -0.07 | 0.00 | 0.02 | 1.994 | 0.359 | 28.00 | 12.3 |
| 7.8 | 3.79 | 3.94 | 3.92 | 0.05 | -0.03 | -0.02 | 1.55 | 1.75 | 1.42 | -0.03 | -0.06 | 0.07 | 2.009 | 0.393 | 31.03 | 12.7 |
| 7.9 | 3.88 | 3.89 | 3.99 | 0.03 | 0.03 | -0.08 | 1.69 | 1.95 | 1.66 | -0.05 | -0.02 | 0.06 | 2.027 | 0.435 | 34.84 | 13.3 |
| 8.0 | 3.87 | 3.88 | 3.95 | 0.05 | 0.01 | -0.09 | 1.96 | 2.10 | 1.90 | -0.04 | 0.03 | 0.03 | 2.034 | 0.489 | 39.61 | 13.9 |
| 8.1 | 3.80 | 3.87 | 3.89 | 0.02 | -0.03 | -0.11 | 2.13 | 2.37 | 2.12 | -0.01 | 0.04 | -0.01 | 2.036 | 0.541 | 44.45 | 14.4 |
| 8.2 | 3.78 | 3.77 | 3.77 | -0.04 | -0.07 | -0.07 | 2.38 | 2.71 | 2.36 | -0.05 | 0.01 | -0.04 | 2.036 | 0.610 | 50.67 | 15.1 |
| 8.3 | 3.58 | 3.42 | 3.56 | -0.04 | -0.06 | -0.10 | 2.74 | 3.14 | 2.55 | -0.16 | -0.02 | 0.03 | 2.003 | 0.702 | 59.03 | 15.8 |
| 8.4 | 3.13 | 2.77 | 3.39 | 0.10 | -0.07 | -0.21 | 2.99 | 3.22 | 2.69 | -0.24 | -0.02 | -0.08 | 1.921 | 0.772 | 65.75 | 15.9 |
| 8.5 | 2.56 | 2.32 | 3.07 | 0.27 | -0.08 | -0.12 | 2.89 | 2.95 | 2.89 | -0.18 | -0.07 | -0.23 | 1.815 | 0.801 | 69.04 | 15.4 |
| 8.6 | 2.31 | 2.10 | 2.65 | 0.33 | -0.04 | 0.00 | 2.51 | 2.63 | 2.83 | 0.03 | -0.11 | -0.22 | 1.718 | 0.774 | 67.46 | 14.0 |
| 8.7 | 2.26 | 2.03 | 2.37 | 0.20 | -0.02 | 0.07 | 2.27 | 2.38 | 2.60 | 0.16 | -0.11 | -0.19 | 1.659 | 0.729 | 64.27 | 12.7 |
| 8.8 | 2.26 | 1.96 | 2.25 | 0.09 | 0.02 | 0.11 | 2.02 | 2.17 | 2.39 | 0.15 | -0.15 | -0.13 | 1.618 | 0.678 | 60.51 | 11.5 |
| 8.9 | 2.42 | 1.95 | 2.16 | 0.05 | 0.11 | 0.09 | 1.87 | 1.93 | 2.15 | 0.11 | -0.15 | -0.11 | 1.600 | 0.620 | 55.93 | 10.5 |
| 9.0 | 2.52 | 2.05 | 2.22 | 0.05 | 0.17 | 0.14 | 1.94 | 1.65 | 1.91 | 0.09 | -0.07 | -0.13 | 1.609 | 0.570 | 51.97 | 9.8 |
| 9.1 | 2.44 | 2.33 | 2.37 | 0.04 | 0.18 | 0.22 | 1.93 | 1.55 | 1.77 | 0.09 | 0.00 | -0.07 | 1.633 | 0.536 | 49.43 | 9.6 |
| 9.2 | 2.47 | 2.48 | 2.57 | 0.03 | 0.20 | 0.25 | 1.83 | 1.66 | 1.79 | 0.07 | 0.08 | 0.07 | 1.669 | 0.526 | 49.09 | 9.8 |
| 9.3 | 2.55 | 2.47 | 2.58 | 0.04 | 0.11 | 0.14 | 1.82 | 1.72 | 1.95 | 0.08 | 0.21 | 0.17 | 1.682 | 0.544 | 51.25 | 10.1 |
| 9.4 | 2.55 | 2.50 | 2.47 | 0.01 | -0.05 | 0.04 | 1.83 | 1.67 | 1.95 | 0.10 | 0.20 | 0.17 | 1.674 | 0.542 | 51.62 | 10.1 |
| 9.5 | 2.61 | 2.62 | 2.47 | -0.02 | -0.13 | -0.05 | 1.79 | 1.70 | 1.84 | 0.09 | 0.11 | 0.13 | 1.686 | 0.527 | 50.77 | 10.0 |
| 9.6 | 2.70 | 2.65 | 2.55 | -0.03 | -0.13 | -0.05 | 1.83 | 1.82 | 1.82 | 0.06 | 0.01 | 0.05 | 1.708 | 0.533 | 51.91 | 10.3 |
| 9.7 | 2.72 | 2.58 | 2.60 | -0.01 | -0.08 | -0.04 | 1.94 | 1.90 | 1.84 | 0.03 | -0.02 | 0.02 | 1.714 | 0.553 | 54.32 | 10.6 |
| 9.8 | 2.66 | 2.53 | 2.64 | 0.01 | -0.07 | -0.03 | 2.00 | 1.85 | 1.87 | 0.05 | -0.03 | 0.01 | 1.710 | 0.557 | 55.37 | 10.6 |
| 9.9 | 2.64 | 2.58 | 2.69 | 0.02 | -0.06 | -0.02 | 2.01 | 1.85 | 1.94 | 0.07 | -0.03 | -0.02 | 1.719 | 0.562 | 56.41 | 10.8 |
| 10.0 | 2.63 | 2.60 | 2.65 | -0.02 | -0.07 | 0.02 | 2.03 | 1.88 | 2.06 | 0.11 | -0.04 | 0.00 | 1.720 | 0.578 | 58.61 | 11.0 |
| 10.1 | 2.60 | 2.62 | 2.58 | -0.06 | -0.08 | -0.01 | 2.03 | 1.90 | 2.04 | 0.11 | -0.07 | 0.03 | 1.714 | 0.580 | 59.42 | 11.0 |
| 10.2 | 2.65 | 2.65 | 2.62 | -0.11 | -0.07 | -0.03 | 2.05 | 1.96 | 2.07 | 0.07 | -0.15 | -0.01 | 1.727 | 0.586 | 60.57 | 11.2 |
| 10.3 | 2.65 | 2.67 | 2.56 | -0.10 | 0.03 | 0.00 | 2.13 | 2.05 | 2.13 | 0.02 | -0.19 | -0.05 | 1.731 | 0.608 | 63.42 | 11.6 |
| 10.4 | 2.64 | 2.59 | 2.54 | -0.09 | 0.12 | 0.06 | 2.21 | 2.17 | 2.12 | -0.01 | -0.15 | -0.04 | 1.727 | 0.627 | 66.09 | 11.8 |
| 10.5 | 2.55 | 2.47 | 2.54 | -0.07 | 0.16 | 0.09 | 2.31 | 2.17 | 2.18 | 0.00 | -0.07 | 0.03 | 1.714 | 0.647 | 68.90 | 12.0 |
| 10.6 | 2.44 | 2.43 | 2.44 | -0.13 | 0.16 | 0.05 | 2.31 | 2.14 | 2.22 | -0.02 | 0.01 | 0.10 | 1.693 | 0.657 | 70.57 | 11.9 |
| 10.7 | 2.38 | 2.36 | 2.39 | -0.07 | 0.10 | -0.01 | 2.27 | 2.10 | 2.15 | -0.10 | 0.07 | 0.11 | 1.673 | 0.649 | 70.40 | 11.6 |
| 10.8 | 2.38 | 2.44 | 2.46 | -0.01 | 0.05 | -0.07 | 2.28 | 2.04 | 2.12 | -0.06 | 0.06 | 0.09 | 1.684 | 0.638 | 69.80 | 11.5 |
| 10.9 | 2.30 | 2.46 | 2.49 | -0.04 | 0.02 | -0.11 | 2.31 | 2.12 | 2.21 | -0.07 | 0.05 | 0.04 | 1.687 | 0.655 | 72.40 | 11.8 |
| 11.0 | 2.24 | 2.43 | 2.46 | 0.01 | 0.03 | -0.11 | 2.23 | 2.16 | 2.28 | -0.10 | 0.04 | -0.04 | 1.679 | 0.662 | 73.86 | 11.8 |
| 11.1 | 2.33 | 2.39 | 2.40 | 0.04 | -0.02 | -0.02 | 2.19 | 2.16 | 2.34 | -0.04 | 0.06 | -0.07 | 1.678 | 0.665 | 74.77 | 11.8 |
| 11.2 | 2.32 | 2.42 | 2.34 | 0.03 | -0.05 | 0.01 | 2.32 | 2.14 | 2.39 | -0.06 | 0.00 | -0.01 | 1.679 | 0.679 | 77.10 | 12.1 |
| 11.3 | 2.24 | 2.48 | 2.23 | 0.08 | 0.00 | -0.03 | 2.33 | 2.20 | 2.42 | -0.02 | -0.03 | 0.01 | 1.672 | 0.692 | 79.26 | 12.2 |
| 11.4 | 2.18 | 2.44 | 2.16 | 0.03 | 0.03 | -0.05 | 2.34 | 2.33 | 2.34 | 0.03 | -0.01 | -0.03 | 1.660 | 0.704 | 81.38 | 12.3 |
| 11.5 | 2.08 | 2.34 | 2.20 | 0.01 | 0.01 | -0.02 | 2.31 | 2.33 | 2.33 | 0.00 | 0.04 | -0.04 | 1.645 | 0.706 | 82.28 | 12.2 |
| 11.6 | 2.10 | 2.36 | 2.15 | 0.02 | -0.07 | 0.00 | 2.20 | 2.36 | 2.43 | -0.02 | 0.00 | -0.01 | 1.645 | 0.708 | 83.26 | 12.2 |
| 11.7 | 2.16 | 2.27 | 1.98 | 0.08 | -0.01 | -0.05 | 2.22 | 2.47 | 2.37 | -0.01 | -0.08 | 0.00 | 1.630 | 0.722 | 85.62 | 12.4 |
| 11.8 | 2.17 | 2.15 | 2.04 | 0.07 | 0.03 | -0.04 | 2.24 | 2.45 | 2.25 | 0.07 | -0.03 | -0.06 | 1.622 | 0.713 | 85.30 | 12.1 |
| 11.9 | 2.16 | 2.10 | 2.07 | 0.00 | 0.00 | -0.01 | 2.33 | 2.43 | 2.32 | 0.07 | -0.05 | -0.04 | 1.625 | 0.726 | 87.59 | 12.4 |
| 12.0 | 2.05 | 2.06 | 2.01 | 0.02 | 0.05 | -0.04 | 2.36 | 2.41 | 2.35 | 0.05 | -0.08 | -0.04 | 1.609 | 0.738 | 89.72 | 12.4 |
| 12.1 | 1.99 | 1.98 | 1.95 | -0.01 | 0.08 | -0.04 | 2.32 | 2.41 | 2.36 | 0.09 | -0.03 | -0.09 | 1.590 | 0.744 | 91.19 | 12.4 |
| 12.2 | 1.95 | 1.91 | 1.84 | -0.05 | 0.05 | 0.01 | 2.31 | 2.34 | 2.33 | 0.06 | -0.01 | -0.12 | 1.565 | 0.743 | 91.89 | 12.2 |
| 12.3 | 1.84 | 1.90 | 1.78 | -0.05 | 0.08 | 0.07 | 2.25 | 2.24 | 2.21 | 0.01 | -0.04 | -0.10 | 1.539 | 0.725 | 90.38 | 11.7 |
| 12.4 | 1.83 | 1.93 | 1.81 | 0.00 | 0.09 | 0.08 | 2.06 | 2.19 | 2.09 | 0.02 | 0.03 | -0.06 | 1.529 | 0.692 | 86.94 | 11.0 |
| 12.5 | 1.97 | 1.92 | 1.87 | -0.01 | 0.03 | 0.09 | 1.95 | 2.13 | 2.01 | 0.07 | 0.03 | -0.01 | 1.536 | 0.661 | 83.75 | 10.6 |
| 12.6 | 2.12 | 2.01 | 1.96 | -0.05 | 0.02 | 0.03 | 1.94 | 2.01 | 1.93 | 0.07 | -0.01 | 0.04 | 1.558 | 0.629 | 80.34 | 10.2 |
| 12.7 | 2.24 | 2.17 | 2.14 | -0.05 | 0.06 | -0.05 | 2.00 | 2.01 | 1.93 | 0.08 | -0.06 | -0.03 | 1.602 | 0.619 | 79.62 | 10.4 |
| 12.8 | 2.28 | 2.29 | 2.24 | -0.13 | 0.13 | 0.02 | 2.07 | 2.07 | 2.05 | 0.08 | -0.01 | -0.12 | 1.634 | 0.632 | 82.05 | 11.0 |
| 12.9 | 2.33 | 2.35 | 2.26 | -0.12 | 0.09 | 0.08 | 2.09 | 2.16 | 2.13 | -0.02 | 0.07 | -0.08 | 1.651 | 0.644 | 84.16 | 11.3 |
| 13.0 | 2.45 | 2.46 | 2.27 | -0.04 | 0.03 | 0.10 | 2.10 | 2.22 | 2.19 | -0.01 | 0.04 | -0.08 | 1.676 | 0.647 | 85.22 | 11.6 |
| 13.1 | 2.61 | 2.55 | 2.30 | -0.04 | 0.04 | 0.13 | 2.20 | 2.38 | 2.25 | 0.08 | -0.01 | -0.02 | 1.712 | 0.665 | 88.34 | 12.2 |
| 13.2 | 2.75 | 2.58 | 2.29 | -0.15 | 0.08 | 0.10 | 2.38 | 2.59 | 2.28 | 0.11 | -0.02 | -0.01 | 1.738 | 0.695 | 92.98 | 12.9 |
| 13.3 | 2.80 | 2.45 | 2.39 | -0.20 | 0.12 | 0.13 | 2.70 | 2.79 | 2.29 | 0.06 | -0.02 | -0.04 | 1.757 | 0.738 | 99.43 | 13.8 |
| 13.4 | 2.67 | 2.32 | 2.46 | -0.27 | 0.18 | 0.21 | 2.86 | 2.74 | 2.42 | 0.02 | 0.03 | 0.01 | 1.751 | 0.764 | 103.73 | 14.2 |
| 13.5 | 2.73 | 2.47 | 2.51 | -0.34 | 0.17 | 0.20 | 3.02 | 2.76 | 2.47 | -0.08 | 0.09 | 0.13 | 1.780 | 0.772 | 105.60 | 14.5 |
| 13.6 | 2.72 | 2.57 | 2.72 | -0.34 | 0.17 | 0.13 | 3.40 | 3.02 | 2.66 | -0.25 | 0.14 | 0.17 | 1.831 | 0.826 | 113.89 | 15.7 |
| 13.7 | 2.39 | 2.47 | 2.71 | -0.23 | 0.12 | 0.07 | 3.84 | 3.37 | 3.08 | -0.38 | 0.23 | 0.25 | 1.841 | 0.932 | 129.42 | 17.6 |
| 13.8 | 1.75 | 2.15 | 2.40 | -0.04 | 0.00 | -0.12 | 3.90 | 3.56 | 3.33 | -0.47 | 0.23 | 0.18 | 1.770 | 1.016 | 142.07 | 18.7 |
| 13.9 | 1.50 | 1.94 | 2.27 | 0.17 | 0.00 | -0.05 | 3.52 | 3.55 | 3.32 | -0.34 | 0.13 | -0.01 | 1.711 | 1.013 | 142.78 | 18.4 |
| 14.0 | 1.53 | 1.82 | 2.21 | 0.13 | 0.06 | 0.12 | 3.40 | 3.55 | 3.54 | -0.17 | 0.21 | 0.05 | 1.704 | 1.026 | 145.60 | 18.6 |
| 14.1 | 1.58 | 1.75 | 1.91 | 0.09 | -0.07 | 0.04 | 3.40 | 3.67 | 3.71 | -0.18 | 0.27 | 0.24 | 1.694 | 1.061 | 151.59 | 19.1 |
| 14.2 | 1.49 | 1.48 | 1.65 | 0.09 | -0.16 | -0.12 | 3.57 | 3.81 | 3.68 | -0.14 | 0.17 | 0.19 | 1.664 | 1.109 | 159.55 | 20.1 |
| 14.3 | 1.28 | 1.23 | 1.52 | 0.05 | -0.13 | -0.15 | 3.62 | 3.76 | 3.63 | -0.19 | 0.09 | 0.12 | 1.621 | 1.133 | 164.19 | 20.5 |
| 14.4 | 1.07 | 1.06 | 1.38 | 0.12 | -0.12 | -0.17 | 3.61 | 3.72 | 3.67 | -0.22 | 0.08 | 0.05 | 1.584 | 1.157 | 168.92 | 21.0 |
| 14.5 | 0.87 | 0.86 | 1.25 | 0.18 | -0.12 | -0.17 | 3.50 | 3.65 | 3.66 | -0.20 | 0.05 | -0.01 | 1.538 | 1.172 | 172.21 | 21.3 |
| 14.6 | 0.81 | 0.74 | 1.08 | 0.23 | -0.08 | -0.11 | 3.37 | 3.55 | 3.72 | -0.14 | 0.01 | -0.08 | 1.505 | 1.179 | 174.45 | 21.5 |
| 15.0 | 0.52 | 0.27 | 0.38 | 0.21 | -0.10 | -0.11 | 3.09 | 3.10 | 3.35 | -0.03 | 0.04 | 0.03 | 1.339 | 1.185 | 180.21 | 22.2 |
| 15.5 | 0.33 | 0.27 | 0.15 | 0.16 | -0.10 | -0.01 | 2.96 | 2.72 | 2.83 | 0.07 | -0.03 | -0.02 | 1.245 | 1.141 | 179.20 | 21.5 |
| 16.0 | -0.02 | 0.14 | 0.23 | 0.08 | -0.01 | 0.03 | 2.64 | 2.52 | 2.61 | 0.10 | -0.08 | -0.07 | 1.164 | 1.113 | 180.43 | 21.4 |
| 16.5 | -0.09 | 0.15 | 0.09 | 0.05 | 0.01 | -0.04 | 2.42 | 2.39 | 2.54 | -0.02 | 0.03 | 0.02 | 1.118 | 1.096 | 183.21 | 21.4 |
| 17.0 | -0.10 | -0.02 | -0.07 | 0.12 | -0.07 | -0.03 | 2.19 | 2.32 | 2.54 | 0.12 | -0.04 | -0.07 | 1.069 | 1.100 | 189.45 | 22.2 |
| 17.5 | -0.26 | -0.25 | -0.41 | -0.01 | -0.05 | -0.01 | 2.16 | 2.29 | 2.28 | 0.18 | -0.12 | 0.01 | 0.989 | 1.133 | 200.97 | 24.5 |
| 18.0 | -0.36 | -0.54 | -0.51 | -0.04 | -0.01 | 0.02 | 2.11 | 2.05 | 2.12 | 0.14 | -0.06 | -0.01 | 0.915 | 1.143 | 208.54 | 26.4 |
| 18.5 | -0.72 | -0.70 | -0.81 | -0.11 | 0.05 | 0.00 | 1.82 | 1.69 | 1.59 | -0.02 | 0.00 | -0.02 | 0.746 | 1.139 | 213.64 | 31.4 |
| 19.0 | -0.76 | -0.62 | -0.60 | -0.05 | 0.03 | -0.01 | 1.30 | 1.36 | 1.32 | 0.05 | -0.03 | -0.04 | 0.641 | 1.034 | 199.11 | 31.8 |
| 19.5 | -0.56 | -0.53 | -0.59 | -0.08 | 0.06 | 0.03 | 1.11 | 1.11 | 1.09 | -0.03 | 0.00 | -0.01 | 0.583 | 0.948 | 187.31 | 31.5 |
| 20.0 | -0.54 | -0.48 | -0.49 | -0.07 | 0.03 | 0.05 | 0.95 | 0.98 | 0.94 | -0.03 | 0.03 | 0.01 | 0.539 | 0.890 | 180.36 | 31.9 |
| 20.5 | -0.44 | -0.41 | -0.46 | -0.01 | 0.00 | 0.01 | 0.81 | 0.79 | 0.77 | -0.03 | 0.02 | 0.08 | 0.483 | 0.818 | 169.92 | 32.8 |
| 21.0 | -0.34 | -0.33 | -0.33 | -0.03 | 0.00 | -0.01 | 0.69 | 0.69 | 0.66 | -0.01 | 0.00 | 0.01 | 0.459 | 0.736 | 156.72 | 31.2 |
| 21.5 | -0.25 | -0.24 | -0.25 | -0.01 | 0.01 | -0.01 | 0.62 | 0.63 | 0.66 | -0.02 | 0.00 | 0.03 | 0.467 | 0.681 | 148.33 | 28.6 |

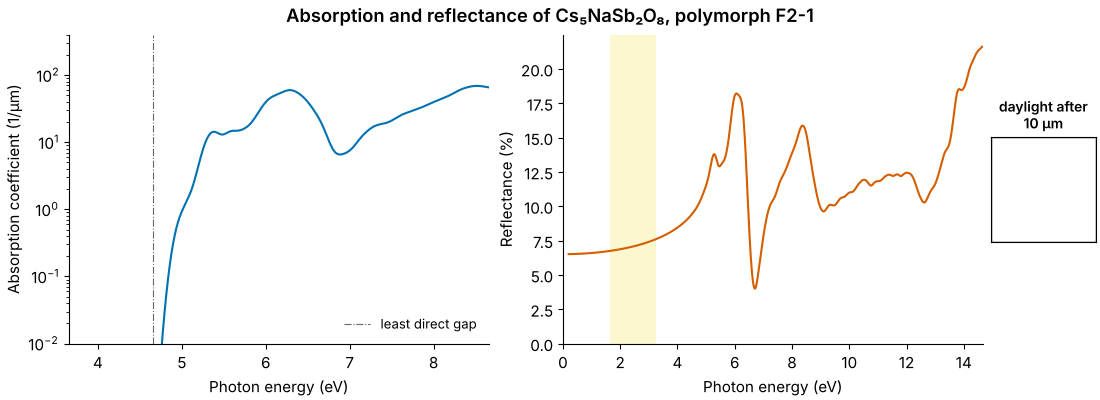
The absorption coefficient of the mean permittivity (left), and the reflectance face on as a mean over polarisations, smoothed by 0.05 eV (middle), moved up by 1.10 eV to HSE06's gap. Yellow marks the visible range. The square is the colour of daylight after 10 µm of the crystal, with no loss to reflection.

Daylight that has passed 10 µm of the crystal has the CIELAB coordinates L* 100, a* 0, b* 0, which is colourless. With no shift it has L* 100, a* 0, b* 0, which is colourless. Daylight and the eye are the CIE's standards, D65 and the observer of 1931.

These are the most prominent peaks of the mean ε₂ between bands below 15 eV, after smoothing by 0.1 eV. The shares are those of the transitions within 0.25 eV of each, by the shells on which they start and end.

| Energy (eV) | ε₂ | Largest shares |
| --- | --- | --- |
| 6.18 | 3.30 | O p → O p 44%, O p → Sb s 17% and O p → Sb f 8% |
| 8.42 | 2.87 | O p → Cs d 34% and O p → O p 20% |
| 12.00 | 2.36 | O p → Cs d 42% and O p → O p 11% |

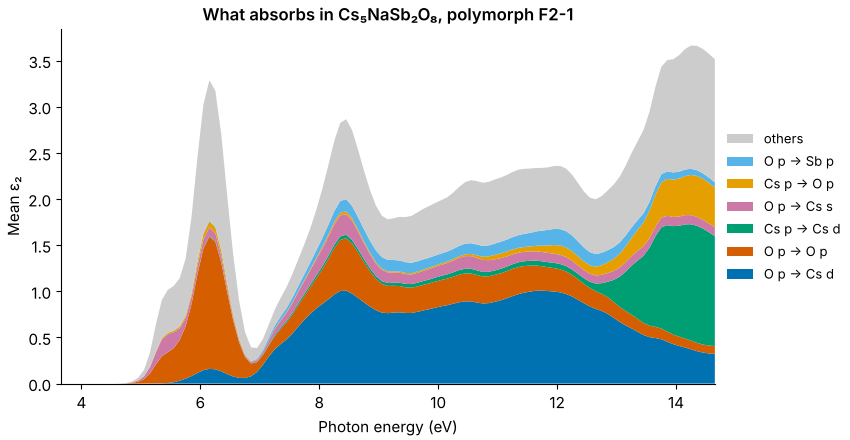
The mean ε₂, moved up by 1.10 eV to HSE06's gap, smoothed by 0.1 eV and split by the shells on which its transitions start and end. The shares are those at the coarser mesh's points, by the states' weights in the atoms' spheres.

#### Energy loss and films

A fast electron loses energy in proportion to −Im(1/ε), which peaks at a plasmon, where ε₁ passes through zero. A peak at which ε₁ stays far from zero comes from transitions between bands, and the main plasmon can lie above the range shown. Local fields, which are left out, move such peaks, and transitions above 30 eV count here only by their static part. The curve is highest near the end of its range, and isn't reliable there, since local fields can damp such a rise strongly and the calculated bands are running out.

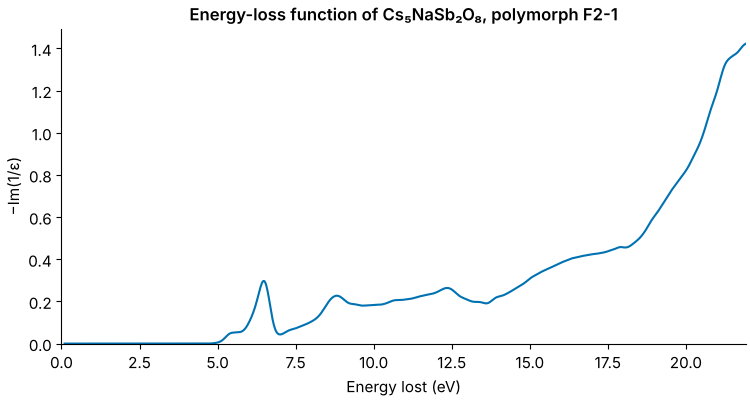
The loss function of the mean permittivity, as fast electrons would see it at small angles, moved up by 1.10 eV to HSE06's gap, smoothed by 0.1 eV.

| Peak (eV) | −Im(1/ε) | ε₁ there | ε₂ there |
| --- | --- | --- | --- |
| 6.48 | 0.30 | 1.45 | 1.78 |

A free-standing film of thickness d passes the share |(1 − r²) e^(iδ) / (1 − r² e^(2iδ))|² of the light, with r = (√ε − 1)/(√ε + 1) and δ = 2π √ε d/λ. The table gives it in %, for the mean permittivity.

| Wavelength (nm) | 50 nm | 200 nm | 1000 nm |
| --- | --- | --- | --- |
| 193 | 8.4 | 0.0 | 0.0 |
| 248 | 81.5 | 63.0 | 29.6 |
| 355 | 73.1 | 100.0 | 100.0 |
| 405 | 75.0 | 83.6 | 78.2 |
| 486 | 78.9 | 76.3 | 96.2 |
| 589 | 83.3 | 92.9 | 91.4 |
| 656 | 85.7 | 99.5 | 89.8 |
| 1064 | 93.5 | 79.9 | 91.8 |
| 1550 | 96.7 | 77.6 | 92.1 |
| 2500 | 98.7 | 85.6 | 80.9 |

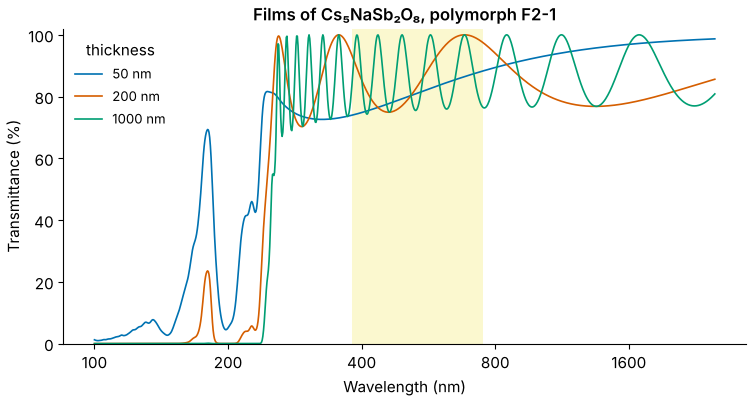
The transmittance of free-standing films of fine grains, with their interference fringes, moved up by 1.10 eV to HSE06's gap. Yellow marks the visible range.

#### Refractive index

Under the gap the principal indices are the roots of the tensor's eigenvalues, and the birefringence is the greatest less the least. The lattice's part, which lowers the index in the infrared, is left out.

| Wavelength (nm) | Least | Middle | Greatest | Mean | Birefringence |
| --- | --- | --- | --- | --- | --- |
| 355 | 1.772 | 1.776 | 1.783 | 1.777 | 0.012 |
| 405 | 1.746 | 1.750 | 1.757 | 1.751 | 0.011 |
| 486 | 1.724 | 1.727 | 1.734 | 1.728 | 0.010 |
| 589 | 1.709 | 1.712 | 1.718 | 1.713 | 0.010 |
| 656 | 1.703 | 1.707 | 1.713 | 1.707 | 0.009 |
| 1064 | 1.689 | 1.692 | 1.698 | 1.693 | 0.009 |
| 1550 | 1.685 | 1.688 | 1.694 | 1.689 | 0.009 |
| 2500 | 1.682 | 1.686 | 1.691 | 1.686 | 0.009 |
| 5000 | 1.681 | 1.685 | 1.690 | 1.685 | 0.009 |

The Abbe number is (n₅₈₉ − 1)/(n₄₈₆ − n₆₅₆) = 0.7132/0.02071 = 34. Infrared phonons and excitons, which are missing, would both lower it.

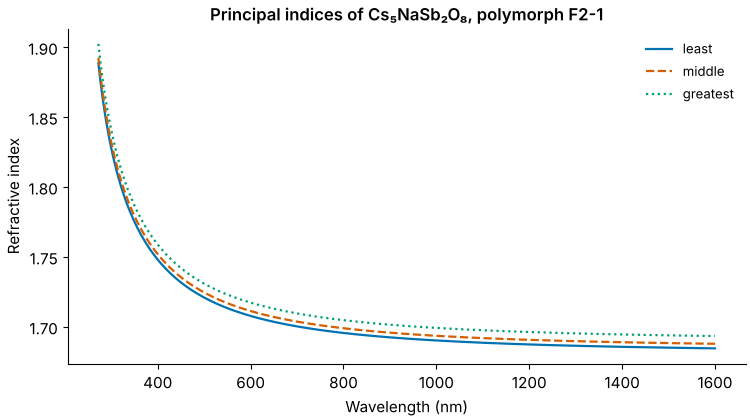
The three principal refractive indices where the crystal doesn't absorb by direct transitions, moved up by 1.10 eV to HSE06's gap. The lattice's part is left out.

Up to 3.49 eV the mean permittivity fits Sellmeier's form n² = 1.8578 + 0.9817 λ²/(λ² − 0.03075), with λ in µm, and misses by 1.7e-04 as a root mean square. From it come the group index, n − λ dn/dλ, and the dispersion of the group velocity, λ³/(2πc²) d²n/dλ². The lattice's part, which turns the dispersion negative in the infrared, is left out.

| Wavelength (nm) | Index | Group index | Dispersion (fs²/mm) |
| --- | --- | --- | --- |
| 405 | 1.751 | 1.910 | 438 |
| 486 | 1.728 | 1.826 | 298 |
| 589 | 1.713 | 1.774 | 214 |
| 656 | 1.707 | 1.755 | 182 |
| 1064 | 1.693 | 1.710 | 97 |
| 1550 | 1.689 | 1.697 | 64 |
| 2500 | 1.687 | 1.689 | 39 |

#### Excitons

The gap is indirect, so this is the exciton between the two band edges, and not the one that light makes directly. The band structure's run gave the edges' curvatures along x, y and z, as inverse masses in units of the free electron's: 0.021, 0.257, 0.052 for holes and 2.194, 2.236, 2.173 for electrons. Their means are 0.110 and 2.201, so the reduced mass is μ = 1/(0.110 + 2.201) = 0.433. With the electronic permittivity ε = 2.84, the hydrogen model binds an exciton by 13.606 eV × μ/ε² = 730 meV, at a radius of 0.529 Å × ε/μ = 3.5 Å. That radius is under 8 Å, the least at which the model is trusted here, so the number only says that the exciton is tightly bound.

#### Error bars

Each value was found again from the coarser mesh's spectrum, and with the gap raised by its own error bar. Its error bar is the root of the sum of the two changes' squares. That covers the sampling of the Brillouin zone alone. The last column has each value with r²SCAN+rVV10's own gap, and so shows how much it hangs on the functional. Neither covers excitons, local fields or the lattice's motion.

|  | Finer mesh | Coarser mesh | Gap raised by its error bar | ± | With no shift |
| --- | --- | --- | --- | --- | --- |
| Mean electronic permittivity after the shift | 2.839 | 2.855 | 2.838 | 0.015 | 3.063 |
| Least principal permittivity | 2.826 | 2.827 | 2.825 | 0.002 | 3.047 |
| Greatest principal permittivity | 2.855 | 2.889 | 2.854 | 0.033 | 3.082 |
| Mean index at 589 nm | 1.7132 | 1.7188 | 1.7128 | 0.0056 | 1.7958 |
| Birefringence at 589 nm without local fields | 0.0096 | 0.0209 | 0.0096 | 0.0113 | 0.0116 |
| Abbe number | 34.4 | 33.2 | 34.5 | 1.2 | 22.0 |
| Energy at which absorption first reaches 1 per µm (eV) | 5.011 | 4.816 | 5.019 | 0.195 | 3.952 |
| Absorption 0.5 eV above the least direct gap (1/µm) | 2.81 | 14.34 | 2.83 | 11.53 | 2.19 |
| Absorption 1 eV above the least direct gap (1/µm) | 14.83 | 3.47 | 14.85 | 11.36 | 11.82 |
| Reflectance at 589 nm (%) | 6.91 | 6.99 | 6.90 | 0.08 | 8.10 |

The error bar of HSE06's gaps is the 0.0075 eV between its two meshes, and covers the mesh alone.

#### Limits

The shift rests on HSE06. Another hybrid can give another gap, which the error bars don't cover.

The exciton's radius is too small for the hydrogen model, so its binding is only a rough size.

Local fields differ between the axes, so they can change the birefringence by far more than its error bar here. A self-consistent response to a field includes them, and this spectrum doesn't.

Gaussians at a few k-points give the absorption just above the edge as separate bumps, and what they spill under the least direct gap is cut from ε₂ but kept in ε₁. So the onset and any thin film's efficiency are rough.



Further known sources of error: the limited number of empty bands.

## Carrier masses of Cs5NaSb2O8 (F2-1)

The bands are VASP's, in r²SCAN, with a Hubbard U where the polymorph has one.

The values are those of state F2-2, which stands for the polymorph.

### The bands

The cell, in Å, is the one relaxed in r²SCAN+rVV10, with 64 atoms. Tensors below are in its Cartesian frame, directions in square brackets are the nearest short multiples of its vectors, within 8°, and k-points are fractions of its reciprocal vectors.

```
   10.6327     0.0260    -0.0060
   -3.1779    10.5192    -0.0176
   -3.6798    -5.2433    12.9519
```

The density was found in r²SCAN without spin–orbit coupling, in VASP, with plane waves to 500 eV on a 3×3×2 mesh. rVV10, which serves the forces, is left out.

VASP printed these iterations, with the energy, its change and the residuals:

```
       N       E                     dE             d eps       ncg     rms          rms(c)
DAV:   1    -0.105622399854E+04   -0.10562E+04   -0.12125E+01  9735   0.205E+01    0.548E+00
DAV:   2    -0.105630999252E+04   -0.85994E-01   -0.18836E+00 12720   0.796E+00    0.441E+00
DAV:   3    -0.105627687067E+04    0.33122E-01   -0.25831E-01 12795   0.473E+00    0.291E+00
DAV:   4    -0.105627985472E+04   -0.29840E-02   -0.54748E-02 12885   0.196E+00    0.251E+00
DAV:   5    -0.105627841276E+04    0.14420E-02   -0.74046E-03 10695   0.555E-01    0.653E-01
DAV:   6    -0.105627706789E+04    0.13449E-02   -0.37872E-03  9795   0.509E-01    0.291E-01
DAV:   7    -0.105627739889E+04   -0.33100E-03   -0.44140E-03  8775   0.213E-01    0.724E-02
DAV:   8    -0.105627749018E+04   -0.91295E-04   -0.19445E-04  5670   0.167E-01    0.624E-02
DAV:   9    -0.105627742536E+04    0.64824E-04   -0.11804E-04  5550   0.172E-01    0.914E-02
DAV:  10    -0.105627741439E+04    0.10968E-04   -0.26365E-04  5730   0.186E-01    0.941E-02
DAV:  11    -0.105627737771E+04    0.36678E-04   -0.12561E-04  5550   0.162E-01    0.370E-02
DAV:  12    -0.105627738999E+04   -0.12272E-04   -0.74533E-05  5280   0.112E-01
   1 F= -.10562774E+04 E0= -.10562774E+04  d E =-.116331E-22
```

Transport needs the bands' slopes within a few kT of each edge, which a uniform mesh smooths over where a valley is narrow. So the levels were found on a 6×4×4 mesh, and its spacing was then halved, up to three times, wherever a band bends sharply near an edge. That gave 101 distinct k-points, 52 of them on the uniform mesh. 64 valence and 8 conduction bands come within 1.2 eV of the edges, and BoltzTraP2 fitted each by a Fourier series that reaches 105 Å in real space. The density, the levels and the fit took 19259 s on 60 CPUs (AMD EPYC).

These are the levels in eV that VASP returned at those k-points, beginning with the nearest to either edge. V1 is the highest valence level and C1 the lowest conduction level.

| k | V3 | V2 | V1 | C1 | C2 | C3 |
| --- | --- | --- | --- | --- | --- | --- |
| (0, 0, 0) | 1.3098 | 1.3436 | 1.3481 | 4.9602 | 5.9393 | 5.9632 |
| (0.167, 0, −0.375) | 1.2958 | 1.3394 | 1.3521 | 5.1871 | 5.6849 | 6.0006 |
| (0.25, 0, −0.375) | 1.2961 | 1.3388 | 1.3518 | 5.2395 | 5.7662 | 5.9843 |
| (0.167, 0, 0.5) | 1.2945 | 1.3394 | 1.3514 | 5.3187 | 5.5305 | 6.0330 |
| (0.167, 0.125, −0.375) | 1.2946 | 1.3324 | 1.3514 | 5.2013 | 5.7658 | 5.9946 |
| (0.083, 0, −0.375) | 1.2960 | 1.3414 | 1.3513 | 5.1753 | 5.6052 | 6.0100 |
| (0.167, 0, −0.25) | 1.3003 | 1.3406 | 1.3512 | 5.0924 | 5.8226 | 5.9737 |
| (0.333, 0, 0.5) | 1.2966 | 1.3379 | 1.3511 | 5.4158 | 5.7296 | 5.9020 |
| (0.083, 0, −0.25) | 1.3012 | 1.3416 | 1.3511 | 5.0609 | 5.7615 | 5.9790 |
| (0.083, 0.125, −0.375) | 1.2950 | 1.3330 | 1.3509 | 5.1670 | 5.7030 | 5.9989 |
| (0.083, 0, 0.5) | 1.2942 | 1.3421 | 1.3504 | 5.3213 | 5.4403 | 6.0430 |
| (0.25, 0, −0.25) | 1.2991 | 1.3406 | 1.3502 | 5.1667 | 5.8762 | 5.9657 |
| (0.083, 0.125, −0.25) | 1.3006 | 1.3332 | 1.3501 | 5.0803 | 5.8356 | 5.9774 |
| (0, 0, 0.375) | 1.2964 | 1.3434 | 1.3498 | 5.2045 | 5.5392 | 6.0212 |
| (0, 0, 0.25) | 1.3017 | 1.3432 | 1.3497 | 5.0751 | 5.7053 | 5.9877 |
| (0.167, 0.125, −0.25) | 1.2992 | 1.3339 | 1.3497 | 5.1353 | 5.8748 | 5.9788 |
| (0, 0, 0.5) | 1.2942 | 1.3436 | 1.3496 | 5.3428 | 5.3885 | 6.0517 |
| (0.083, 0, −0.125) | 1.3068 | 1.3425 | 1.3494 | 4.9946 | 5.8903 | 5.9599 |
| (0.5, 0, 0.5) | 1.2977 | 1.3403 | 1.3493 | 5.5867 | 5.6665 | 5.8732 |
| (0.333, 0, 0.25) | 1.2980 | 1.3368 | 1.3490 | 5.4860 | 5.6647 | 5.8931 |
| (0, 0.125, −0.375) | 1.2960 | 1.3351 | 1.3490 | 5.1749 | 5.6450 | 6.0031 |
| (0.083, 0, 0.375) | 1.2967 | 1.3433 | 1.3490 | 5.2710 | 5.4959 | 6.0326 |
| (0, 0.125, −0.25) | 1.3016 | 1.3342 | 1.3489 | 5.0696 | 5.7944 | 5.9756 |
| (0, 0, 0.125) | 1.3072 | 1.3434 | 1.3488 | 4.9900 | 5.8497 | 5.9634 |
| (0.167, 0, −0.125) | 1.3054 | 1.3422 | 1.3487 | 5.0469 | 5.9257 | 5.9620 |
| (0.333, 0, −0.25) | 1.2975 | 1.3410 | 1.3483 | 5.2768 | 5.9003 | 5.9278 |
| (0.5, 0, 0.25) | 1.2956 | 1.3381 | 1.3482 | 5.5545 | 5.7734 | 5.7905 |
| (0.083, 0, 0.25) | 1.3017 | 1.3442 | 1.3479 | 5.1332 | 5.6629 | 5.9994 |
| (0.5, 0, 0) | 1.2969 | 1.3351 | 1.3478 | 5.5757 | 5.6783 | 5.9437 |
| (0.167, 0, 0.25) | 1.3010 | 1.3423 | 1.3477 | 5.2285 | 5.6404 | 6.0100 |
| (0.083, 0, 0) | 1.3093 | 1.3436 | 1.3475 | 4.9850 | 5.9285 | 5.9620 |
| (0.083, 0.125, −0.125) | 1.3045 | 1.3354 | 1.3475 | 5.0439 | 5.9326 | 5.9686 |
| (0, 0.125, 0.5) | 1.2918 | 1.3379 | 1.3473 | 5.3151 | 5.4828 | 6.0346 |
| (0, 0.125, −0.125) | 1.3060 | 1.3353 | 1.3471 | 5.0133 | 5.9135 | 5.9613 |
| (0.25, 0, −0.125) | 1.3030 | 1.3420 | 1.3471 | 5.1417 | 5.9340 | 5.9715 |
| (0.083, 0, 0.125) | 1.3068 | 1.3444 | 1.3470 | 5.0334 | 5.8143 | 5.9720 |
| (0.333, 0, 0) | 1.3011 | 1.3386 | 1.3465 | 5.3072 | 5.8625 | 5.9600 |
| (0.083, −0.125, 0.25) | 1.3027 | 1.3359 | 1.3464 | 5.1046 | 5.7592 | 5.9778 |
| (0.083, −0.125, 0.375) | 1.2975 | 1.3374 | 1.3463 | 5.2242 | 5.6007 | 6.0106 |
| (0.167, 0.125, −0.125) | 1.3022 | 1.3366 | 1.3462 | 5.1184 | 5.9350 | 5.9719 |
| (0.167, 0, 0) | 1.3076 | 1.3437 | 1.3460 | 5.0566 | 5.9097 | 5.9688 |
| (0.167, 0, 0.125) | 1.3054 | 1.3439 | 1.3456 | 5.1200 | 5.7903 | 5.9827 |
| (0.25, 0, 0) | 1.3047 | 1.3417 | 1.3456 | 5.1677 | 5.8921 | 5.9764 |
| (0, 0.125, 0) | 1.3061 | 1.3376 | 1.3454 | 5.0134 | 5.9225 | 5.9653 |
| (0.083, −0.125, 0.125) | 1.3069 | 1.3361 | 1.3452 | 5.0301 | 5.8921 | 5.9571 |
| (0.083, 0.125, 0) | 1.3042 | 1.3381 | 1.3451 | 5.0626 | 5.8877 | 5.9792 |
| (0, 0.125, 0.125) | 1.3018 | 1.3397 | 1.3449 | 5.0699 | 5.8011 | 5.9813 |
| (0.083, −0.125, 0.5) | 1.2936 | 1.3401 | 1.3448 | 5.3685 | 5.4403 | 6.0450 |
| (0, 0.125, 0.375) | 1.2920 | 1.3411 | 1.3447 | 5.3148 | 5.4843 | 6.0422 |
| (0.083, −0.125, −0.125) | 1.3030 | 1.3393 | 1.3446 | 5.0489 | 5.8536 | 5.9659 |
| (0.083, −0.125, −0.25) | 1.2974 | 1.3409 | 1.3444 | 5.1396 | 5.7091 | 5.9943 |
| (0.083, −0.125, 0) | 1.3073 | 1.3375 | 1.3443 | 5.0107 | 5.9453 | 5.9679 |
| (0.167, 0.25, 0.5) | 1.2928 | 1.3190 | 1.3442 | 5.3764 | 5.7488 | 5.9489 |
| (0, 0.125, 0.25) | 1.2963 | 1.3416 | 1.3440 | 5.1752 | 5.6487 | 6.0104 |
| (0.167, −0.125, −0.25) | 1.2982 | 1.3400 | 1.3440 | 5.1455 | 5.7819 | 5.9786 |
| (0.167, 0.125, 0) | 1.3015 | 1.3389 | 1.3436 | 5.1526 | 5.8604 | 5.9924 |
| (0.167, −0.125, −0.125) | 1.3036 | 1.3389 | 1.3432 | 5.0734 | 5.9084 | 5.9540 |
| (0.25, −0.125, −0.25) | 1.2986 | 1.3390 | 1.3431 | 5.1929 | 5.8546 | 5.9634 |
| (0.083, −0.125, −0.375) | 1.2935 | 1.3426 | 1.3429 | 5.2710 | 5.5459 | 6.0303 |
| (0, 0.25, 0.5) | 1.2910 | 1.3208 | 1.3425 | 5.3474 | 5.6344 | 5.9928 |
| (0.333, 0.25, 0.5) | 1.2953 | 1.3207 | 1.3424 | 5.5312 | 5.8205 | 5.8925 |
| (0.167, −0.125, 0.125) | 1.3071 | 1.3370 | 1.3424 | 5.0929 | 5.8749 | 5.9576 |
| (0.167, −0.125, 0) | 1.3075 | 1.3376 | 1.3422 | 5.0551 | 5.9403 | 5.9801 |
| (0, 0.25, −0.25) | 1.2999 | 1.3161 | 1.3418 | 5.1609 | 5.8871 | 5.9770 |
| (0.25, −0.125, −0.125) | 1.3029 | 1.3381 | 1.3417 | 5.1417 | 5.9360 | 5.9595 |
| (0.167, 0.25, −0.25) | 1.2972 | 1.3202 | 1.3414 | 5.2647 | 5.9193 | 5.9761 |
| (0.25, −0.125, 0) | 1.3064 | 1.3373 | 1.3401 | 5.1426 | 5.9317 | 5.9793 |
| (0.5, 0.25, 0.5) | 1.2996 | 1.3214 | 1.3394 | 5.6663 | 5.7755 | 5.8764 |
| (0.167, −0.25, 0.5) | 1.2919 | 1.3246 | 1.3393 | 5.4560 | 5.5667 | 6.0222 |
| (0.167, 0.25, 0.25) | 1.2868 | 1.3260 | 1.3392 | 5.5092 | 5.6106 | 5.9353 |
| (0.25, −0.125, 0.125) | 1.3062 | 1.3378 | 1.3391 | 5.1953 | 5.8645 | 5.9601 |
| (0, 0.25, 0.25) | 1.2858 | 1.3276 | 1.3390 | 5.3468 | 5.6409 | 5.9887 |
| (0.167, −0.25, 0.25) | 1.3017 | 1.3171 | 1.3386 | 5.2201 | 5.8541 | 5.9587 |
| (0.333, −0.25, 0.5) | 1.2976 | 1.3240 | 1.3377 | 5.5685 | 5.6776 | 5.9885 |
| (0.333, 0.25, −0.25) | 1.2968 | 1.3237 | 1.3376 | 5.4874 | 5.8908 | 5.9411 |
| (0, 0.25, 0) | 1.2943 | 1.3256 | 1.3372 | 5.1613 | 5.9056 | 5.9820 |
| (0.333, 0.25, 0.25) | 1.2905 | 1.3247 | 1.3369 | 5.6525 | 5.7175 | 5.8298 |
| (0.167, 0.25, 0) | 1.2911 | 1.3271 | 1.3366 | 5.3211 | 5.8390 | 5.9598 |
| (0.167, −0.25, −0.25) | 1.2894 | 1.3293 | 1.3365 | 5.2838 | 5.7679 | 5.9910 |
| (0.5, 0.5, 0.5) | 1.2783 | 1.3005 | 1.3364 | 5.8306 | 5.9034 | 5.9244 |
| (0.333, −0.25, 0.25) | 1.3030 | 1.3188 | 1.3356 | 5.4218 | 5.8479 | 5.9453 |
| (0.5, 0.25, −0.25) | 1.3016 | 1.3211 | 1.3349 | 5.6659 | 5.7780 | 5.9059 |
| (0.333, 0.5, 0.5) | 1.2786 | 1.3021 | 1.3346 | 5.7353 | 5.8223 | 5.8967 |
| (0.5, 0.25, 0.25) | 1.2947 | 1.3244 | 1.3344 | 5.5445 | 5.8302 | 5.8743 |
| (0.167, −0.25, 0) | 1.2981 | 1.3257 | 1.3338 | 5.1501 | 5.9383 | 5.9911 |
| (0.333, −0.25, −0.25) | 1.2945 | 1.3281 | 1.3335 | 5.3577 | 5.9122 | 5.9355 |
| (0.167, 0.5, 0.5) | 1.2757 | 1.3044 | 1.3318 | 5.6211 | 5.7038 | 5.8858 |
| (0.333, 0.25, 0) | 1.2904 | 1.3285 | 1.3318 | 5.5583 | 5.8047 | 5.8972 |
| (0, 0.5, 0.5) | 1.2752 | 1.3050 | 1.3309 | 5.5831 | 5.6476 | 5.8866 |
| (0.333, −0.25, 0) | 1.2988 | 1.3242 | 1.3308 | 5.2982 | 5.8966 | 5.9835 |
| (0.5, 0.5, 0.25) | 1.2809 | 1.3015 | 1.3301 | 5.6995 | 5.7822 | 5.9442 |
| (0.5, 0.25, 0) | 1.2943 | 1.3253 | 1.3295 | 5.5481 | 5.8071 | 5.9134 |
| (0.333, 0.5, 0.25) | 1.2825 | 1.3006 | 1.3284 | 5.5862 | 5.8326 | 5.8844 |
| (0.333, 0.5, −0.25) | 1.2775 | 1.3102 | 1.3271 | 5.6671 | 5.8403 | 5.9186 |
| (0, 0.5, 0) | 1.2797 | 1.3115 | 1.3255 | 5.5609 | 5.6758 | 5.9301 |
| (0.167, 0.5, 0.25) | 1.2849 | 1.3078 | 1.3248 | 5.5131 | 5.7933 | 5.8474 |
| (0.167, 0.5, −0.25) | 1.2764 | 1.3165 | 1.3234 | 5.6310 | 5.7436 | 5.8458 |
| (0, 0.5, 0.25) | 1.2809 | 1.3156 | 1.3228 | 5.5417 | 5.7689 | 5.7883 |
| (0.5, 0.5, 0) | 1.2773 | 1.3028 | 1.3221 | 5.6328 | 5.7164 | 5.9449 |
| (0.167, 0.5, 0) | 1.2815 | 1.3139 | 1.3209 | 5.5324 | 5.7560 | 5.9064 |
| (0.333, 0.5, 0) | 1.2837 | 1.3084 | 1.3200 | 5.5574 | 5.8238 | 5.8846 |

BoltzTraP2 returned 1.3530 eV for the valence band's top and 4.9602 eV for the conduction band's bottom. Their difference is a gap of 3.607 eV, against 3.550 eV in the run that relaxed the cell, which had rVV10 and other settings. A semilocal gap is too narrow, and a hybrid functional widens it by mixing in exact exchange. In separate runs in our DFT code, the dielectric-dependent hybrid of r²SCAN made this state's gap 2.947 eV wider than r²SCAN did, so for transport the two sides were moved that much further apart. That matters only for carriers that heat excites across it, and leaves the masses as they are.

A series can swing between its points, so 32 further k-points beside the edges were calculated and kept out of the fit:

| k | V1 calculated | V1 fitted | C1 calculated | C1 fitted |
| --- | --- | --- | --- | --- |
| (−0.012, 0.007, −0.018) | 1.3481 | 1.3481 | 4.9615 | 4.9614 |
| (0.045, −0.039, −0.013) | 1.3476 | 1.3476 | 4.9683 | 4.9684 |
| (−0.031, −0.024, 0.048) | 1.3484 | 1.3484 | 4.9670 | 4.9672 |
| (0.106, −0.102, 0.088) | 1.3449 | 1.3450 | 5.0225 | 5.0228 |
| (−0.012, 0.007, 0.232) | 1.3497 | 1.3497 | 5.0585 | 5.0597 |
| (0.045, −0.039, 0.237) | 1.3490 | 1.3489 | 5.0740 | 5.0744 |
| (−0.031, −0.024, 0.298) | 1.3510 | 1.3510 | 5.0985 | 5.0959 |
| (0.106, −0.102, 0.338) | 1.3463 | 1.3464 | 5.2068 | 5.2040 |
| (−0.012, 0.007, 0.482) | 1.3496 | 1.3496 | 5.3306 | 5.3377 |
| (0.045, −0.039, 0.487) | 1.3489 | 1.3488 | 5.3451 | 5.3424 |
| (−0.031, −0.024, −0.452) | 1.3494 | 1.3494 | 5.3342 | 5.3315 |
| (0.106, −0.102, −0.412) | 1.3452 | 1.3446 | 5.2853 | 5.2888 |
| (0.155, 0.007, −0.018) | 1.3466 | 1.3465 | 5.0419 | 5.0418 |
| (0.212, −0.039, −0.013) | 1.3448 | 1.3448 | 5.0939 | 5.0950 |
| (0.136, −0.024, 0.048) | 1.3457 | 1.3458 | 5.0326 | 5.0320 |
| (0.273, −0.102, 0.088) | 1.3405 | 1.3401 | 5.2095 | 5.2108 |
| (0.155, 0.007, 0.482) | 1.3512 | 1.3513 | 5.3346 | 5.3281 |
| (0.212, −0.039, 0.487) | 1.3499 | 1.3498 | 5.3627 | 5.3526 |
| (0.136, −0.024, −0.452) | 1.3506 | 1.3504 | 5.2718 | 5.2800 |
| (0.273, −0.102, −0.412) | 1.3456 | 1.3460 | 5.3225 | 5.3278 |
| (0.155, 0.007, −0.268) | 1.3517 | 1.3517 | 5.0956 | 5.0952 |
| (0.212, −0.039, −0.263) | 1.3496 | 1.3495 | 5.1370 | 5.1374 |
| (0.136, −0.024, −0.202) | 1.3499 | 1.3499 | 5.0514 | 5.0517 |
| (0.273, −0.102, −0.162) | 1.3436 | 1.3434 | 5.1684 | 5.1686 |
| (0.155, −0.243, −0.018) | 1.3347 | 1.3346 | 5.1403 | 5.1400 |
| (0.212, −0.289, −0.013) | 1.3292 | 1.3299 | 5.2192 | 5.2203 |
| (0.136, −0.274, 0.048) | 1.3330 | 1.3330 | 5.1627 | 5.1650 |
| (0.273, −0.352, 0.088) | 1.3269 | 1.3266 | 5.3328 | 5.3409 |
| (0.321, 0.007, 0.482) | 1.3513 | 1.3514 | 5.4191 | 5.4157 |
| (0.378, −0.039, 0.487) | 1.3493 | 1.3495 | 5.4759 | 5.4788 |
| (0.302, −0.024, −0.452) | 1.3507 | 1.3507 | 5.3506 | 5.3503 |
| (0.439, −0.102, −0.412) | 1.3454 | 1.3459 | 5.4889 | 5.5092 |

Over all the bands, weighted by how near each level is to its edge, the root mean square miss is 1.0 meV. The series overshoots the calculated edges by 1 meV at most.

### Valleys and band edges

A valley is a minimum of a band's distance from the gap. Minima with a barrier of under 15 meV between them count as one valley, which is placed at a point of symmetry if it holds one, and its depth is that of its lowest point. These lie within 0.3 eV of their edge. Copies are those that symmetry makes, less any that are joined in that way, and more copies or bands hold more carriers at the same energy.

| Carriers | k | Depth (eV) | Copies | Bands |
| --- | --- | --- | --- | --- |
| holes | (0, 0, 0.5) | 0.000 | 1 | 2 |
| holes | (0, 0, 0) | 0.043 | 1 | 1 |
| holes | (0.5, 0.5, 0) | 0.073 | 1 | 1 |
| holes | (0, 0, 0) | 0.089 | 1 | 1 |
| holes | (0, 0, 0.5) | 0.095 | 1 | 1 |
| holes | (0.5, 0.5, 0) | 0.113 | 1 | 1 |
| holes | (0.5, 0.5, 0.5) | 0.129 | 1 | 1 |
| holes | (0.5, 0.5, 0) | 0.140 | 1 | 1 |
| holes | (0.5, 0.5, 0.5) | 0.158 | 1 | 1 |
| holes | (0.5, 0.5, 0) | 0.172 | 1 | 2 |
| electrons | (0, 0, 0) | 0.000 | 1 | 1 |

The highest valence band is 0.03 eV wide among the calculated points, and the lowest conduction band 0.87 eV.

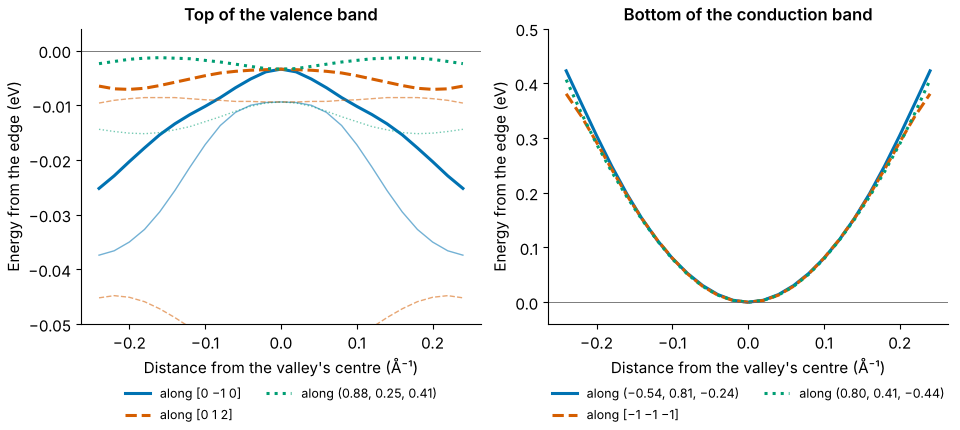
The interpolated bands of Cs5NaSb2O8 (F2-1) near each edge, in r²SCAN, along the three principal axes of that side's conductivity. Thick lines are the band at the edge, and thin ones any of the next three that come into view. The two panels have their own scales.

The band at the holes' edge, in eV from that edge, through k = (0, 0, 0.5):

| Distance (Å⁻¹) | Along [0 −1 0] | Along [0 1 2] | Along (0.88, 0.25, 0.41) |
| --- | --- | --- | --- |
| −0.24 | −0.0252 | −0.0065 | −0.0024 |
| −0.22 | −0.0229 | −0.0070 | −0.0020 |
| −0.20 | −0.0203 | −0.0071 | −0.0016 |
| −0.18 | −0.0178 | −0.0069 | −0.0014 |
| −0.16 | −0.0154 | −0.0064 | −0.0013 |
| −0.14 | −0.0134 | −0.0058 | −0.0014 |
| −0.12 | −0.0117 | −0.0052 | −0.0015 |
| −0.10 | −0.0102 | −0.0046 | −0.0018 |
| −0.08 | −0.0086 | −0.0041 | −0.0021 |
| −0.06 | −0.0068 | −0.0038 | −0.0025 |
| −0.04 | −0.0052 | −0.0036 | −0.0029 |
| −0.02 | −0.0039 | −0.0035 | −0.0033 |
| 0.00 | −0.0034 | −0.0034 | −0.0034 |
| 0.02 | −0.0039 | −0.0035 | −0.0033 |
| 0.04 | −0.0052 | −0.0036 | −0.0029 |
| 0.06 | −0.0068 | −0.0038 | −0.0025 |
| 0.08 | −0.0086 | −0.0041 | −0.0021 |
| 0.10 | −0.0102 | −0.0046 | −0.0018 |
| 0.12 | −0.0117 | −0.0052 | −0.0015 |
| 0.14 | −0.0134 | −0.0058 | −0.0014 |
| 0.16 | −0.0154 | −0.0064 | −0.0013 |
| 0.18 | −0.0178 | −0.0069 | −0.0014 |
| 0.20 | −0.0203 | −0.0071 | −0.0016 |
| 0.22 | −0.0229 | −0.0070 | −0.0020 |
| 0.24 | −0.0252 | −0.0065 | −0.0024 |

Its rise is its mean move away from the gap at ±0.04 Å⁻¹, and a parabola has m/mₑ = 3.81 eV Å² × k² over that rise. These masses are the fitted series' at this one point, and the next section's average over all the warm carriers.

| Along | Rise (meV) | Mass (mₑ) |
| --- | --- | --- |
| [0 −1 0] | 1.80 | 3.4 |
| [0 1 2] | 0.20 | flat |
| (0.88, 0.25, 0.41) | −0.50 | bends towards the gap |

The band at the electrons' edge, in eV from that edge, through k = (0, 0, 0):

| Distance (Å⁻¹) | Along (−0.54, 0.81, −0.24) | Along [−1 −1 −1] | Along (0.80, 0.41, −0.44) |
| --- | --- | --- | --- |
| −0.24 | 0.4229 | 0.3809 | 0.4067 |
| −0.22 | 0.3635 | 0.3400 | 0.3457 |
| −0.20 | 0.3048 | 0.2925 | 0.2893 |
| −0.18 | 0.2490 | 0.2430 | 0.2385 |
| −0.16 | 0.1980 | 0.1956 | 0.1926 |
| −0.14 | 0.1527 | 0.1525 | 0.1508 |
| −0.12 | 0.1135 | 0.1141 | 0.1127 |
| −0.10 | 0.0803 | 0.0805 | 0.0791 |
| −0.08 | 0.0527 | 0.0519 | 0.0511 |
| −0.06 | 0.0305 | 0.0291 | 0.0290 |
| −0.04 | 0.0140 | 0.0129 | 0.0130 |
| −0.02 | 0.0036 | 0.0032 | 0.0033 |
| 0.00 | 0.0000 | 0.0000 | 0.0000 |
| 0.02 | 0.0036 | 0.0032 | 0.0033 |
| 0.04 | 0.0140 | 0.0129 | 0.0130 |
| 0.06 | 0.0305 | 0.0291 | 0.0290 |
| 0.08 | 0.0527 | 0.0519 | 0.0511 |
| 0.10 | 0.0803 | 0.0805 | 0.0791 |
| 0.12 | 0.1135 | 0.1141 | 0.1127 |
| 0.14 | 0.1527 | 0.1525 | 0.1508 |
| 0.16 | 0.1980 | 0.1956 | 0.1926 |
| 0.18 | 0.2490 | 0.2430 | 0.2385 |
| 0.20 | 0.3048 | 0.2925 | 0.2893 |
| 0.22 | 0.3635 | 0.3400 | 0.3457 |
| 0.24 | 0.4229 | 0.3809 | 0.4067 |

Its rises and masses are found in the same way.

| Along | Rise (meV) | Mass (mₑ) |
| --- | --- | --- |
| (−0.54, 0.81, −0.24) | 14.00 | 0.44 |
| [−1 −1 −1] | 12.90 | 0.47 |
| (0.80, 0.41, −0.44) | 13.00 | 0.47 |

### Effective masses

The mass that counts for conduction averages over every valley and band that the carriers occupy. With one time τ between collisions, σ = ne²τ/m, so the calculated σ/τ and n give the tensor 1/m without any knowledge of τ.

For holes at 300 K, BoltzTraP2 returned these densities and conductivities, with σ/τ in 10¹⁶ S/(m s):

| Fermi level into the band (eV) | Holes per cm³ | xx | xy | xz | yy | yz | zz |
| --- | --- | --- | --- | --- | --- | --- | --- |
| −0.300 | 1.42×10¹⁶ | 0.0003 | −0.0005 | −0.0001 | 0.0020 | 0.0000 | 0.0003 |
| −0.280 | 3.08×10¹⁶ | 0.0007 | −0.0011 | −0.0001 | 0.0043 | −0.0001 | 0.0007 |
| −0.260 | 6.67×10¹⁶ | 0.0015 | −0.0023 | −0.0003 | 0.0093 | −0.0002 | 0.0015 |
| −0.240 | 1.45×10¹⁷ | 0.0033 | −0.0051 | −0.0007 | 0.0201 | −0.0004 | 0.0032 |
| −0.220 | 3.14×10¹⁷ | 0.0071 | −0.0110 | −0.0014 | 0.0436 | −0.0009 | 0.0069 |
| −0.200 | 6.80×10¹⁷ | 0.0153 | −0.0238 | −0.0031 | 0.0946 | −0.0020 | 0.0150 |
| −0.180 | 1.47×10¹⁸ | 0.0332 | −0.0516 | −0.0067 | 0.2049 | −0.0043 | 0.0326 |
| −0.160 | 3.19×10¹⁸ | 0.0720 | −0.1116 | −0.0145 | 0.4437 | −0.0093 | 0.0706 |
| −0.140 | 6.91×10¹⁸ | 0.1557 | −0.2415 | −0.0313 | 0.9597 | −0.0202 | 0.1527 |
| −0.120 | 1.49×10¹⁹ | 0.3361 | −0.5209 | −0.0677 | 2.0708 | −0.0435 | 0.3298 |
| −0.100 | 3.22×10¹⁹ | 0.7221 | −1.1179 | −0.1459 | 4.4451 | −0.0931 | 0.7093 |
| −0.080 | 6.90×10¹⁹ | 1.5354 | −2.3712 | −0.3123 | 9.4358 | −0.1963 | 1.5116 |

Between those rows, the 1.0×10¹⁷ holes per cm³ of a net doping of 10¹⁷ have this σ/τ, in the same unit:

```
    0.002256    -0.003502    -0.000454
   -0.003502     0.013917    -0.000293
   -0.000454    -0.000293     0.002212
```

Dividing by ne²/mₑ = 0.2818, also in that unit, gives 1/m in 1/mₑ:

```
    0.00801    -0.01243    -0.00161
   -0.01243     0.04939    -0.00104
   -0.00161    -0.00104     0.00785
```

Its principal masses are 19 along [0 1 0], over 30 along [0 1 2] and over 30 along (0.88, 0.25, 0.41). The conductivity mass of grains side by side is their harmonic mean, 46.0 mₑ, which says only that the band is flat and its carriers are localised. The Fermi level lies 0.250 eV from the edge, inside the gap, where one parabolic band of free electrons would hold 1.61×10¹⁵ per cm³. The density-of-states mass is therefore (1.00×10¹⁷/1.61×10¹⁵)^(2/3) = 15.7 mₑ.

With four different tenths of the k-points left out of the fit, though never the two at the edges, the conductivity mass is 46.39, 46.33, 46.24 and 46.59. Its largest change, 0.61 mₑ, is taken as the error from the sampling.

For electrons at 300 K, BoltzTraP2 returned these densities and conductivities, with σ/τ in 10¹⁶ S/(m s):

| Fermi level into the band (eV) | Electrons per cm³ | xx | xy | xz | yy | yz | zz |
| --- | --- | --- | --- | --- | --- | --- | --- |
| −0.170 | 1.13×10¹⁶ | 0.0650 | −0.0007 | 0.0004 | 0.0658 | 0.0000 | 0.0652 |
| −0.150 | 2.44×10¹⁶ | 0.1409 | −0.0014 | 0.0009 | 0.1426 | −0.0001 | 0.1412 |
| −0.130 | 5.29×10¹⁶ | 0.3050 | −0.0031 | 0.0019 | 0.3088 | −0.0001 | 0.3058 |
| −0.110 | 1.14×10¹⁷ | 0.6595 | −0.0068 | 0.0042 | 0.6675 | −0.0002 | 0.6610 |
| −0.090 | 2.46×10¹⁷ | 1.4213 | −0.0145 | 0.0091 | 1.4383 | −0.0005 | 1.4247 |
| −0.070 | 5.28×10¹⁷ | 3.0434 | −0.0311 | 0.0194 | 3.0789 | −0.0010 | 3.0507 |
| −0.050 | 1.12×10¹⁸ | 6.4308 | −0.0656 | 0.0408 | 6.5012 | −0.0016 | 6.4464 |
| −0.030 | 2.30×10¹⁸ | 13.2444 | −0.1344 | 0.0837 | 13.3718 | −0.0011 | 13.2761 |
| −0.010 | 4.54×10¹⁸ | 26.0865 | −0.2625 | 0.1651 | 26.2768 | 0.0060 | 26.1414 |
| +0.010 | 8.41×10¹⁸ | 48.0788 | −0.4776 | 0.3101 | 48.2673 | 0.0369 | 48.1310 |
| +0.030 | 1.44×10¹⁹ | 81.6760 | −0.7999 | 0.5519 | 81.6921 | 0.1255 | 81.5708 |
| +0.050 | 2.26×10¹⁹ | 127.6890 | −1.2520 | 0.9197 | 127.3950 | 0.3069 | 127.0270 |
| +0.070 | 3.32×10¹⁹ | 185.4070 | −1.9052 | 1.4150 | 185.0930 | 0.5798 | 183.6070 |
| +0.090 | 4.59×10¹⁹ | 253.3370 | −2.9152 | 2.0014 | 254.1830 | 0.8714 | 250.0260 |
| +0.110 | 6.07×10¹⁹ | 329.8280 | −4.4920 | 2.6275 | 334.1590 | 1.0259 | 325.4170 |
| +0.130 | 7.73×10¹⁹ | 413.4460 | −6.8461 | 3.2695 | 424.6390 | 0.8541 | 409.5230 |

Between those rows, the 1.0×10¹⁷ electrons per cm³ of a net doping of 10¹⁷ have this σ/τ, in the same unit:

```
    0.5767    -0.0059     0.0037
   -0.0059     0.5837    -0.0002
    0.0037    -0.0002     0.5781
```

Dividing by ne²/mₑ = 0.2818, also in that unit, gives 1/m in 1/mₑ:

```
    2.047    -0.021     0.013
   -0.021     2.071    -0.001
    0.013    -0.001     2.051
```

Its principal masses are 0.48 along (−0.52, 0.82, −0.22), 0.49 along [1 1 1] and 0.49 along (0.80, 0.39, −0.45). The conductivity mass of grains side by side is their harmonic mean, 0.486 mₑ. The Fermi level lies 0.113 eV from the edge, inside the gap, where one parabolic band of free electrons would hold 3.10×10¹⁷ per cm³. The density-of-states mass is therefore (1.00×10¹⁷/3.10×10¹⁷)^(2/3) = 0.470 mₑ.

With four different tenths of the k-points left out of the fit, though never the two at the edges, the conductivity mass is 0.4848, 0.4845, 0.4902 and 0.4840. Its largest change, 0.0040 mₑ, is taken as the error from the sampling. BoltzTraP2's four fits and sums, for both carriers, took 31 s on 4 CPUs (Intel Xeon @ 2.80GHz).

Hotter carriers reach further from the edge, where a band is no longer a parabola and other valleys begin:

| Carriers | T (K) | Lightest | Middle | Heaviest | Conductivity mass | Density-of-states mass |
| --- | --- | --- | --- | --- | --- | --- |
| holes | 300 | 18.9 | over 30 | over 30 | over 30 | 15.7 |
| holes | 600 | over 30 | over 30 | over 30 | over 30 | 13.2 |
| holes | 900 | over 30 | over 30 | over 30 | over 30 | 12.3 |
| electrons | 300 | 0.480 | 0.487 | 0.493 | 0.486 | 0.470 |
| electrons | 600 | 0.500 | 0.516 | 0.523 | 0.512 | 0.486 |
| electrons | 900 | 0.518 | 0.550 | 0.566 | 0.544 | 0.500 |

### The undoped crystal

A band holds carriers as N = 2(m kT/2πħ²)^(3/2) levels at its edge would, with m the density-of-states mass above. Heat then excites nᵢ = √(N_c N_v) exp(−E_g/2kT) of each kind. The gap is 3.607 + 2.947 = 6.554 eV, with the correction from the dielectric-dependent hybrid of r²SCAN, and is kept at its value for atoms at rest. Hybrids differ in how much exact exchange they mix in, and so in the gap. In the calculation of this polymorph's optics, HSE06 widens it by 4.652 − 3.550 = 1.102 eV. That would multiply nᵢ at 300 K by exp((2.947 − 1.102) eV/2kT), which is about 3.1×10¹⁵, and shows how uncertain nᵢ is.

| T (K) | N_c (per cm³) | N_v (per cm³) | E_g/2kT | nᵢ (per cm³) | Fermi level above the valence top (eV) |
| --- | --- | --- | --- | --- | --- |
| 300 | 8.10×10¹⁸ | 1.56×10²¹ | 126.76 | 9.94×10⁻³⁶ | 3.345 |
| 600 | 2.40×10¹⁹ | 3.40×10²¹ | 63.38 | 8.51×10⁻⁸ | 3.405 |
| 900 | 4.61×10¹⁹ | 5.60×10²¹ | 42.25 | 226 | 3.463 |

### The Hall effect

With one kind of carrier alone, a Hall measurement gives n/r in place of the carriers' density n. With one time between collisions, the factor r is 1 for a single parabolic band, and departs from it where bands are warped or where light and heavy carriers conduct together. The sums were taken on a mesh of 55×49×45. For each carrier, S is the sum of v²(−∂f/∂E) along an axis, in 1/mₑ, and A is that of the slopes times the band's curvature in the plane of two axes, in 1/mₑ². For a field along axis 3, r₃ = A₁₂/(S₁S₂), and likewise for the others. None is given where the carriers would have to move along an axis with a mass over 3, since they would hop. A time that changes with energy would raise r. The fit and these sums took 39 s on 16 CPUs (AMD EPYC).

For electrons, axes 1, 2 and 3 lie along (−0.52, 0.83, −0.21), [−1 −1 −1] and (0.81, 0.39, −0.44).

| T (K) | Per cm³ | S₁ | S₂ | S₃ | A₂₃ | A₁₃ | A₁₂ | r₁ | r₂ | r₃ |
| --- | --- | --- | --- | --- | --- | --- | --- | --- | --- | --- |
| 300 | 10¹⁷ | 2.085 | 2.055 | 2.030 | 4.175 | 4.237 | 4.289 | 1.00 | 1.00 | 1.00 |
| 300 | 10¹⁹ | 2.049 | 2.031 | 2.004 | 4.076 | 4.111 | 4.165 | 1.00 | 1.00 | 1.00 |
| 300 | 10²⁰ | 1.956 | 1.872 | 1.837 | 3.441 | 3.586 | 3.662 | 1.00 | 1.00 | 1.00 |
| 600 | 10¹⁷ | 1.999 | 1.939 | 1.916 | 3.733 | 3.833 | 3.888 | 1.01 | 1.00 | 1.00 |
| 600 | 10¹⁹ | 1.988 | 1.923 | 1.900 | 3.673 | 3.780 | 3.835 | 1.01 | 1.00 | 1.00 |
| 600 | 10²⁰ | 1.939 | 1.804 | 1.787 | 3.245 | 3.453 | 3.515 | 1.01 | 1.00 | 1.00 |
| 900 | 10¹⁷ | 1.925 | 1.793 | 1.799 | 3.299 | 3.493 | 3.510 | 1.02 | 1.01 | 1.02 |
| 900 | 10¹⁹ | 1.918 | 1.779 | 1.787 | 3.254 | 3.456 | 3.471 | 1.02 | 1.01 | 1.02 |
| 900 | 10²⁰ | 1.856 | 1.649 | 1.685 | 2.878 | 3.170 | 3.148 | 1.04 | 1.01 | 1.03 |

### Limits

A mass's error bar is its largest change when a tenth of the k-points is left out of the fit. That covers the sampling alone, and not the functional or the model. No Boltzmann mobility is given for holes. The holes' conductivity mass is over 3 electron masses, so they would go only about an atomic spacing between collisions, and band transport doesn't describe them. No Boltzmann mobility is given for electrons. It would need the static permittivity and the elastic constants of this cell from DFT. Whether the crystal can be doped is a question for its defects.

## Ion migration in Cs5NaSb2O8, polymorph F2-1

Barriers to a vacancy's hops by the climbing-image nudged elastic band, in a learned interatomic potential that is given the cell's charge. It asks whether any ion moves easily enough to conduct. Only single vacancies are followed. Interstitials, the cost of making a vacancy, its trapping by dopants, grain boundaries and electronic conduction are left out, and the nuclei are classical. No run with vacancies was made. No barrier was checked in DFT.

### The cell

The hops below are between the numbered atoms of the cell as the potential relaxed it.

Relaxed again in the learned potential, the cell has 64 atoms, with a = 10.629, b = 10.992 and c = 14.409 Å, α = 105.8°, β = 104.7° and γ = 106.9°. Its volume is 22.575 Å³ per atom, 0.2% less than in r²SCAN+rVV10. This is the smallest cell with its shortest edges, and all directions below refer to it.

(This table is printed above, under “Molecular dynamics of Cs5NaSb2O8, polymorph F2-1”.)

### Hops of an Na vacancy

Taking out one Na ion leaves a cell of charge -1, by the nominal charges, and that was given to the potential. The box was 2×2×1 cells, with 256 sites and a width of 12.9 Å. All energies are differences at one charge. In P-1 the cell's 4 Na sites are of 2 kinds, with 4 distinct hops of up to 6.5 Å. All were calculated. A longer hop, or a way through another element's sites, can be easier, so the barriers below are upper bounds in that respect.

For each hop both ends were relaxed, and a band of seven images between them was relaxed with its highest image climbing to the saddle, until no nudged force was over 0.03 eV/Å. Each band follows, with the moving ion's fractional coordinates. Energies are measured from the lowest point of all the bands, which is the vacancy's lowest form and can lie between two sites. A band can settle on a ridge or fail to converge, so those that failed, and those within 0.25 eV of the highest crossing, were tried twice more from other starts. The lowest is kept.

Hop 1 takes the ion from the site of atom 36 in cell [0 0 −1] to that of atom 35. At the highest image its neighbours are O at 2.22, O at 2.27, O at 2.44, Cs at 2.90, Cs at 2.90, Sb at 3.02 Å. The tries that converged had saddles at 1.427, 1.430 and 1.433 eV.

| Path (Å) | x | y | z | Energy (eV) |
| --- | --- | --- | --- | --- |
| 0.00 | 0.585 | 0.574 | -0.122 | 0.012 |
| 1.60 | 0.575 | 0.573 | -0.121 | 0.001 |
| 3.19 | 0.569 | 0.581 | -0.103 | 0.187 |
| 4.78 | 0.536 | 0.570 | -0.044 | 0.951 |
| 6.37 | 0.506 | 0.535 | 0.020 | 1.427 |
| 7.95 | 0.464 | 0.447 | 0.071 | 0.693 |
| 9.52 | 0.428 | 0.422 | 0.111 | 0.112 |
| 11.10 | 0.426 | 0.428 | 0.123 | 0.000 |
| 12.66 | 0.415 | 0.426 | 0.122 | 0.012 |

Hop 2 takes the ion from the site of atom 36 in cell [0 0 0] to that of atom 33. At the highest image its neighbours are O at 2.20, O at 2.32, O at 2.35, Sb at 2.98, Cs at 3.03, Cs at 3.07 Å. The tries that converged had saddles at 1.465, 1.468 and 1.466 eV.

| Path (Å) | x | y | z | Energy (eV) |
| --- | --- | --- | --- | --- |
| 0.00 | 0.584 | 0.567 | 0.879 | 0.251 |
| 0.93 | 0.594 | 0.573 | 0.870 | 0.354 |
| 1.86 | 0.611 | 0.593 | 0.842 | 0.755 |
| 2.77 | 0.614 | 0.619 | 0.797 | 1.334 |
| 3.69 | 0.613 | 0.642 | 0.746 | 1.465 |
| 4.76 | 0.631 | 0.669 | 0.704 | 1.301 |
| 5.84 | 0.673 | 0.709 | 0.664 | 0.739 |
| 6.93 | 0.695 | 0.709 | 0.622 | 0.153 |
| 8.04 | 0.703 | 0.713 | 0.611 | 0.012 |

Hop 3 takes the ion from the site of atom 34 in cell [0 0 0] to that of atom 33. At the highest image its neighbours are O at 2.29, O at 2.29, O at 2.52, O at 2.53, Sb at 3.02, Sb at 3.02 Å. The tries that converged had saddles at 1.425, 1.419 and 1.419 eV.

| Path (Å) | x | y | z | Energy (eV) |
| --- | --- | --- | --- | --- |
| 0.00 | 0.296 | 0.284 | 0.383 | 0.249 |
| 1.05 | 0.309 | 0.306 | 0.395 | 0.321 |
| 2.09 | 0.347 | 0.379 | 0.419 | 0.691 |
| 3.13 | 0.414 | 0.442 | 0.456 | 1.198 |
| 4.17 | 0.499 | 0.499 | 0.499 | 1.419 |
| 5.22 | 0.585 | 0.557 | 0.543 | 1.202 |
| 6.28 | 0.654 | 0.621 | 0.580 | 0.689 |
| 7.33 | 0.692 | 0.695 | 0.605 | 0.319 |
| 8.39 | 0.705 | 0.716 | 0.617 | 0.253 |

Hop 4 takes the ion from the site of atom 35 in cell [0 0 0] to that of atom 33. At the highest image its neighbours are O at 2.21, O at 2.27, O at 2.29, Sb at 2.86, Cs at 2.88, Cs at 2.89 Å.

| Path (Å) | x | y | z | Energy (eV) |
| --- | --- | --- | --- | --- |
| 0.00 | 0.411 | 0.428 | 0.122 | 0.248 |
| 1.59 | 0.418 | 0.439 | 0.132 | 0.308 |
| 3.18 | 0.492 | 0.506 | 0.197 | 1.425 |
| 4.76 | 0.606 | 0.591 | 0.291 | 2.133 |
| 6.33 | 0.622 | 0.643 | 0.363 | 2.482 |
| 7.77 | 0.636 | 0.696 | 0.460 | 1.825 |
| 9.21 | 0.667 | 0.702 | 0.537 | 0.746 |
| 10.64 | 0.693 | 0.700 | 0.586 | 0.165 |
| 12.07 | 0.696 | 0.710 | 0.606 | 0.013 |

A hop's forward barrier is its saddle less its start, and its backward one the saddle less its end. The last column is the furthest that any other atom ends from where it began, which is large when the hop rearranges its surroundings.

| Hop | Length (Å) | Start (eV) | Saddle (eV) | End (eV) | Forward (eV) | Back (eV) | Steps | Others move (Å) |
| --- | --- | --- | --- | --- | --- | --- | --- | --- |
| 1 | 4.75 | 0.012 | 1.427 | 0.012 | 1.414 | 1.414 | 256 | 0.62 |
| 2 | 4.80 | 0.251 | 1.465 | 0.012 | 1.214 | 1.453 | 114 | 0.70 |
| 3 | 4.94 | 0.249 | 1.419 | 0.253 | 1.170 | 1.165 | 136 | 0.59 |
| 4 | 6.41 | 0.248 | 2.482 | 0.013 | 2.233 | 2.469 | 250 | 0.87 |

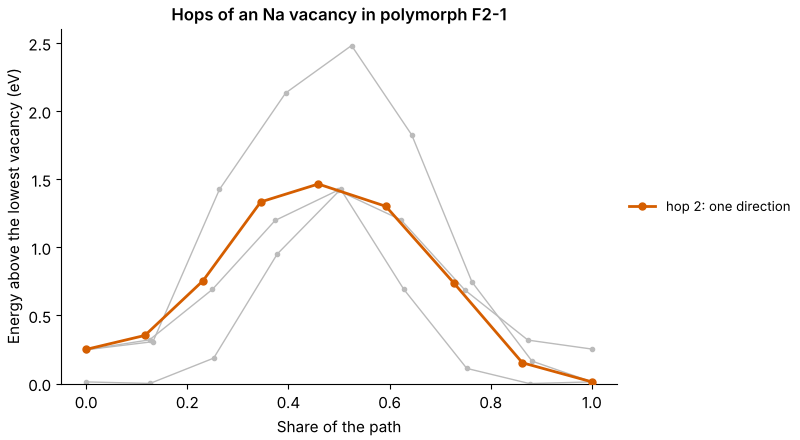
The energy along 4 hops of an Na vacancy in polymorph F2-1, with a point for each image of the band. The coloured ones are those that first open a way across the crystal.

The ends also give a vacancy's energy on each kind of site. Where the lowest and highest differ, the vacancy can relax in more than one way.

| Atoms | Lowest end (eV) | Highest end (eV) |
| --- | --- | --- |
| 35 and 36 | 0.012 | 0.013 |
| 33 and 34 | 0.248 | 0.253 |

An easy hop may only rattle a vacancy between two sites. So the hops and their copies under the symmetry were added in order of their saddles, until they joined a site to its own image in another cell. That saddle, measured from the lowest vacancy, is the barrier to crossing the crystal.

| Crosses | Barrier (eV) | Set by hop |
| --- | --- | --- |
| along [0 0 1] | 1.465 | 2 |

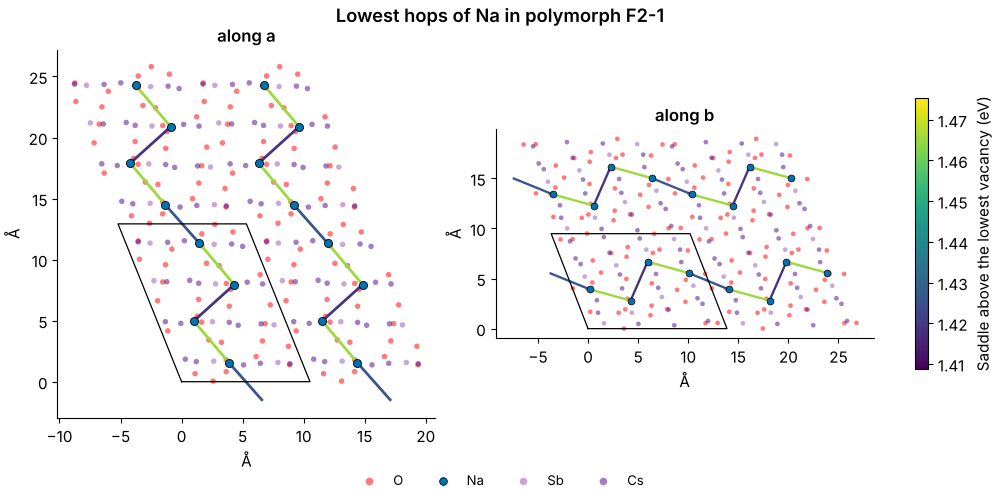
The Na sites of polymorph F2-1 (outlined) and the hops between them whose saddles lie at most 1.47 eV above the lowest vacancy, drawn as straight lines and coloured by that height. They cross the crystal along [0 0 1]. The black outline is the smallest cell (a, b, c = 10.63, 10.99, 14.41 Å; α, β, γ = 106°, 105°, 107°), whose axes needn't be the conventional cell's. Hops that overlap in projection may lie at different depths.

A vacancy's strain and charge reach its images, so the limiting hop was found again in 2×2×2 cells (512 sites, 19.0 Å wide). The largest of the changes in a hop's forward barrier, its backward barrier and its saddle's height above the band's lowest point is taken as the error, or 0.01 eV if it's less.

| Hop | The band's energies in the larger box (eV) | Forward and back there (eV) | In the first box (eV) |
| --- | --- | --- | --- |
| 2 | 0.000, 0.081, 0.444, 1.011, 1.166, 0.972, 0.283, -0.186, -0.281 | 1.166, 1.448 | 1.214, 1.453 |

An Na vacancy crosses the crystal along [0 0 1] over 1.47 ± 0.05 eV. The error is the change in the limiting hop's own barrier in a larger box,
  though a way in more directions may need an earlier row's hop too, and share its error. It leaves out any change in that hop's height above the lowest vacancy, and the potential's own error. No chain of the hops tried crosses it in another direction.

With no vacancies put in, the molecular dynamics of the perfect crystal resolved a D for Na at 1450 K. At 1450 K it was 3.4 × 10⁻⁵ cm²/s, with 13 of 16 atoms beyond 2 Å and 7 beyond 6 Å. Of the other atoms 66% went beyond 2 Å, so this may be a part of the box that slid, and not this ion's own motion.

### Hops of an O vacancy

Taking out one O ion leaves a cell of charge +2, by the nominal charges, and that was given to the potential. The box was 2×2×1 cells, with 256 sites and a width of 12.9 Å. All energies are differences at one charge. In P-1 the cell's 32 O sites are of 16 kinds, with 214 distinct hops of up to 6.5 Å. The shortest, and any others needed to join the sites, were calculated, 48 in all. A longer hop, or a way through another element's sites, can be easier, so the barriers below are upper bounds in that respect.

For each hop both ends were relaxed, and a band of seven images between them was relaxed with its highest image climbing to the saddle, until no nudged force was over 0.03 eV/Å. Each band follows, with the moving ion's fractional coordinates. Energies are measured from the lowest point of all the bands, which is the vacancy's lowest form and can lie between two sites. A band can settle on a ridge or fail to converge, so those that failed, and those within 0.25 eV of the highest crossing, were tried twice more from other starts. The lowest is kept.

Hop 1 takes the ion from the site of atom 27 in cell [0 0 0] to that of atom 26. At the highest image its neighbours are Sb at 1.83, Cs at 3.02, Cs at 3.04, O at 3.16, O at 3.19, Cs at 3.74 Å. The tries that converged had saddles at 1.541, 1.534 and 1.540 eV.

| Path (Å) | x | y | z | Energy (eV) |
| --- | --- | --- | --- | --- |
| 0.00 | 0.662 | 0.963 | 0.216 | 1.502 |
| 0.21 | 0.650 | 0.968 | 0.213 | 1.504 |
| 0.43 | 0.634 | 0.971 | 0.209 | 1.513 |
| 0.66 | 0.615 | 0.972 | 0.203 | 1.525 |
| 0.89 | 0.595 | 0.971 | 0.196 | 1.533 |
| 1.09 | 0.576 | 0.969 | 0.190 | 1.534 |
| 1.48 | 0.541 | 0.963 | 0.176 | 1.515 |
| 1.86 | 0.508 | 0.953 | 0.161 | 1.496 |
| 2.22 | 0.481 | 0.939 | 0.147 | 1.497 |

Hop 2 takes the ion from the site of atom 31 in cell [0 0 0] to that of atom 30. At the highest image its neighbours are Sb at 1.83, Cs at 2.87, Cs at 3.11, O at 3.12, O at 3.16, Cs at 3.78 Å. The tries that converged had saddles at 1.440, 1.442 and 1.445 eV.

| Path (Å) | x | y | z | Energy (eV) |
| --- | --- | --- | --- | --- |
| 0.00 | 0.003 | 0.768 | 0.288 | 1.397 |
| 0.41 | 0.004 | 0.776 | 0.309 | 1.399 |
| 0.83 | 0.012 | 0.788 | 0.336 | 1.425 |
| 1.24 | 0.025 | 0.803 | 0.365 | 1.440 |
| 1.62 | 0.040 | 0.820 | 0.391 | 1.422 |
| 2.00 | 0.058 | 0.840 | 0.415 | 1.391 |
| 2.37 | 0.077 | 0.861 | 0.436 | 1.362 |
| 2.75 | 0.097 | 0.883 | 0.454 | 1.341 |
| 3.13 | 0.115 | 0.904 | 0.468 | 1.342 |

Hop 3 takes the ion from the site of atom 20 in cell [0 0 0] to that of atom 7. At the highest image its neighbours are Sb at 1.82, Cs at 2.93, O at 3.13, O at 3.21, Cs at 3.24, O at 3.25 Å. The tries that converged had saddles at 1.493, 1.494 and 1.494 eV.

| Path (Å) | x | y | z | Energy (eV) |
| --- | --- | --- | --- | --- |
| 0.00 | 0.090 | 0.833 | 0.937 | 1.442 |
| 0.34 | 0.096 | 0.814 | 0.933 | 1.440 |
| 0.66 | 0.102 | 0.790 | 0.930 | 1.462 |
| 0.97 | 0.106 | 0.765 | 0.925 | 1.485 |
| 1.28 | 0.108 | 0.739 | 0.919 | 1.493 |
| 1.56 | 0.108 | 0.714 | 0.912 | 1.483 |
| 1.85 | 0.106 | 0.689 | 0.904 | 1.461 |
| 2.14 | 0.102 | 0.663 | 0.895 | 1.442 |
| 2.43 | 0.095 | 0.640 | 0.886 | 1.440 |

Hop 4 takes the ion from the site of atom 32 in cell [0 1 0] to that of atom 31. At the highest image its neighbours are Sb at 1.82, Cs at 2.80, O at 3.14, O at 3.17, Cs at 3.27, Cs at 3.69 Å. The tries that converged had saddles at 1.557, 1.557 and 1.563 eV.

| Path (Å) | x | y | z | Energy (eV) |
| --- | --- | --- | --- | --- |
| 0.00 | 0.188 | 1.051 | 0.316 | 1.341 |
| 0.47 | 0.174 | 1.027 | 0.303 | 1.367 |
| 0.94 | 0.157 | 0.996 | 0.287 | 1.428 |
| 1.42 | 0.137 | 0.959 | 0.272 | 1.474 |
| 1.89 | 0.110 | 0.919 | 0.262 | 1.523 |
| 2.37 | 0.078 | 0.880 | 0.257 | 1.557 |
| 2.71 | 0.057 | 0.853 | 0.255 | 1.555 |
| 3.07 | 0.037 | 0.827 | 0.255 | 1.542 |
| 3.43 | 0.020 | 0.805 | 0.256 | 1.536 |

Hop 5 takes the ion from the site of atom 25 in cell [0 0 0] to that of atom 15. At the highest image its neighbours are Sb at 1.83, O at 3.12, O at 3.18, Cs at 3.19, Cs at 3.22, Cs at 3.38 Å. The tries that converged had saddles at 1.664, 1.665 and 1.661 eV.

| Path (Å) | x | y | z | Energy (eV) |
| --- | --- | --- | --- | --- |
| 0.00 | 0.775 | 0.334 | 0.366 | 1.602 |
| 0.71 | 0.767 | 0.330 | 0.373 | 1.634 |
| 1.41 | 0.762 | 0.330 | 0.382 | 1.661 |
| 2.59 | 0.732 | 0.339 | 0.414 | 1.440 |
| 3.78 | 0.696 | 0.345 | 0.452 | 0.390 |
| 4.97 | 0.661 | 0.333 | 0.475 | 0.103 |
| 6.18 | 0.636 | 0.328 | 0.477 | 0.020 |
| 7.41 | 0.561 | 0.305 | 0.449 | 0.060 |
| 8.64 | 0.523 | 0.296 | 0.417 | 0.000 |

Hop 6 takes the ion from the site of atom 16 in cell [0 0 0] to that of atom 14. At the highest image its neighbours are Sb at 1.82, Cs at 2.86, Cs at 3.08, O at 3.14, O at 3.21, O at 3.57 Å. The tries that converged had saddles at 1.793, 1.792 and 1.790 eV.

| Path (Å) | x | y | z | Energy (eV) |
| --- | --- | --- | --- | --- |
| 0.00 | 0.608 | 0.486 | 0.275 | 1.726 |
| 0.51 | 0.612 | 0.493 | 0.280 | 1.720 |
| 1.03 | 0.624 | 0.506 | 0.293 | 1.725 |
| 1.55 | 0.648 | 0.530 | 0.320 | 1.760 |
| 2.07 | 0.672 | 0.555 | 0.354 | 1.790 |
| 2.52 | 0.689 | 0.575 | 0.386 | 1.765 |
| 2.97 | 0.705 | 0.593 | 0.417 | 1.675 |
| 3.42 | 0.717 | 0.608 | 0.446 | 1.564 |
| 3.88 | 0.725 | 0.621 | 0.464 | 1.527 |

Hop 7 takes the ion from the site of atom 30 in cell [0 0 0] to that of atom 9. At the highest image its neighbours are Sb at 1.82, Cs at 2.82, O at 3.14, O at 3.21, Cs at 3.75, Cs at 3.80 Å. The tries that converged had saddles at 1.502, 1.502 and 1.503 eV.

| Path (Å) | x | y | z | Energy (eV) |
| --- | --- | --- | --- | --- |
| 0.00 | 0.213 | 0.942 | 0.501 | 1.438 |
| 0.36 | 0.236 | 0.938 | 0.495 | 1.445 |
| 0.71 | 0.256 | 0.929 | 0.485 | 1.478 |
| 1.06 | 0.275 | 0.916 | 0.472 | 1.502 |
| 1.36 | 0.290 | 0.906 | 0.460 | 1.494 |
| 1.66 | 0.303 | 0.895 | 0.448 | 1.464 |
| 1.97 | 0.314 | 0.884 | 0.434 | 1.426 |
| 2.28 | 0.323 | 0.871 | 0.420 | 1.398 |
| 2.60 | 0.327 | 0.859 | 0.407 | 1.397 |

Hop 8 takes the ion from the site of atom 31 in cell [0 0 0] to that of atom 9. At the highest image its neighbours are Sb at 1.83, Cs at 2.91, Cs at 3.09, O at 3.10, O at 3.16, O at 3.37 Å. The tries that converged had saddles at 1.575, 1.577 and 1.575 eV.

| Path (Å) | x | y | z | Energy (eV) |
| --- | --- | --- | --- | --- |
| 0.00 | 0.017 | 0.759 | 0.270 | 1.439 |
| 0.41 | 0.044 | 0.756 | 0.273 | 1.458 |
| 0.82 | 0.076 | 0.755 | 0.279 | 1.509 |
| 1.21 | 0.111 | 0.755 | 0.286 | 1.559 |
| 1.61 | 0.147 | 0.759 | 0.296 | 1.575 |
| 2.13 | 0.195 | 0.768 | 0.310 | 1.529 |
| 2.65 | 0.239 | 0.784 | 0.324 | 1.446 |
| 3.16 | 0.279 | 0.806 | 0.339 | 1.372 |
| 3.67 | 0.312 | 0.829 | 0.354 | 1.341 |

Hop 9 takes the ion from the site of atom 12 in cell [0 0 0] to that of atom 11. At the highest image its neighbours are Sb at 1.83, Na at 2.31, O at 3.14, O at 3.17, Cs at 3.25, O at 3.30 Å. The tries that converged had saddles at 1.660, 1.664 and 1.660 eV.

| Path (Å) | x | y | z | Energy (eV) |
| --- | --- | --- | --- | --- |
| 0.00 | 0.245 | 0.362 | 0.221 | 1.530 |
| 0.55 | 0.242 | 0.363 | 0.206 | 1.549 |
| 1.09 | 0.236 | 0.372 | 0.188 | 1.598 |
| 1.64 | 0.227 | 0.383 | 0.169 | 1.642 |
| 2.20 | 0.217 | 0.396 | 0.147 | 1.660 |
| 2.67 | 0.206 | 0.399 | 0.124 | 1.650 |
| 3.14 | 0.194 | 0.395 | 0.100 | 1.614 |
| 3.62 | 0.185 | 0.391 | 0.083 | 1.568 |
| 4.10 | 0.178 | 0.390 | 0.072 | 1.536 |

Hop 10 takes the ion from the site of atom 21 in cell [−1 0 0] to that of atom 7. At the highest image its neighbours are Sb at 1.82, Cs at 2.82, O at 3.13, O at 3.20, Cs at 3.37, Cs at 3.46 Å. The tries that converged had saddles at 1.595, 1.598 and 1.597 eV.

| Path (Å) | x | y | z | Energy (eV) |
| --- | --- | --- | --- | --- |
| 0.00 | -0.161 | 0.637 | 0.720 | 1.439 |
| 0.70 | -0.163 | 0.634 | 0.718 | 1.425 |
| 1.40 | -0.154 | 0.632 | 0.719 | 1.426 |
| 2.11 | -0.125 | 0.625 | 0.727 | 1.463 |
| 2.82 | -0.076 | 0.619 | 0.745 | 1.546 |
| 3.53 | -0.019 | 0.619 | 0.769 | 1.595 |
| 3.98 | 0.010 | 0.610 | 0.786 | 1.587 |
| 4.43 | 0.030 | 0.596 | 0.805 | 1.555 |
| 4.89 | 0.044 | 0.583 | 0.821 | 1.536 |

Hop 11 takes the ion from the site of atom 22 in cell [−1 0 0] to that of atom 7. At the highest image its neighbours are Sb at 1.82, Cs at 2.97, O at 3.13, Cs at 3.15, O at 3.22, Cs at 3.22 Å. The tries that converged had saddles at 1.614, 1.614 and 1.614 eV.

| Path (Å) | x | y | z | Energy (eV) |
| --- | --- | --- | --- | --- |
| 0.00 | -0.181 | 0.608 | 0.928 | 1.441 |
| 1.19 | -0.141 | 0.618 | 0.952 | 1.506 |
| 2.38 | -0.098 | 0.626 | 0.968 | 1.482 |
| 3.57 | -0.045 | 0.590 | 0.943 | 1.544 |
| 4.76 | 0.000 | 0.558 | 0.897 | 1.614 |
| 5.19 | 0.003 | 0.554 | 0.886 | 1.600 |
| 5.61 | 0.008 | 0.552 | 0.869 | 1.565 |
| 6.04 | 0.014 | 0.555 | 0.852 | 1.535 |
| 6.47 | 0.025 | 0.564 | 0.847 | 1.531 |

Hop 12 takes the ion from the site of atom 22 in cell [−1 0 0] to that of atom 20. At the highest image its neighbours are Sb at 1.82, Cs at 2.78, O at 3.14, O at 3.15, Cs at 3.43, Cs at 3.67 Å. The tries that converged had saddles at 1.738, 1.743 and 1.739 eV.

| Path (Å) | x | y | z | Energy (eV) |
| --- | --- | --- | --- | --- |
| 0.00 | -0.179 | 0.635 | 0.938 | 1.439 |
| 0.57 | -0.161 | 0.657 | 0.950 | 1.463 |
| 1.14 | -0.127 | 0.687 | 0.963 | 1.554 |
| 1.72 | -0.086 | 0.728 | 0.973 | 1.673 |
| 2.31 | -0.048 | 0.773 | 0.974 | 1.738 |
| 2.78 | -0.021 | 0.806 | 0.970 | 1.709 |
| 3.26 | 0.004 | 0.835 | 0.965 | 1.631 |
| 3.76 | 0.024 | 0.852 | 0.960 | 1.561 |
| 4.26 | 0.043 | 0.863 | 0.953 | 1.531 |

Hop 13 takes the ion from the site of atom 5 in cell [0 0 −1] to that of atom 4. At the highest image its neighbours are Sb at 1.84, Na at 2.68, Na at 2.80, Cs at 3.04, Cs at 3.10, O at 3.18 Å. The tries that converged had saddles at 1.458, 1.458 and 1.458 eV.

| Path (Å) | x | y | z | Energy (eV) |
| --- | --- | --- | --- | --- |
| 0.00 | 0.523 | 0.365 | -0.103 | 1.452 |
| 0.18 | 0.518 | 0.366 | -0.097 | 1.448 |
| 0.36 | 0.513 | 0.368 | -0.091 | 1.450 |
| 0.54 | 0.507 | 0.369 | -0.085 | 1.451 |
| 0.72 | 0.503 | 0.370 | -0.079 | 1.453 |
| 0.90 | 0.498 | 0.370 | -0.073 | 1.455 |
| 1.08 | 0.493 | 0.371 | -0.068 | 1.456 |
| 1.26 | 0.489 | 0.370 | -0.062 | 1.456 |
| 1.44 | 0.483 | 0.368 | -0.055 | 1.458 |

Hop 14 takes the ion from the site of atom 6 in cell [0 0 −1] to that of atom 4. At the highest image its neighbours are Sb at 1.82, Cs at 2.85, O at 3.11, O at 3.18, Cs at 3.33, O at 3.64 Å. The tries that converged had saddles at 1.691, 1.684 and 1.690 eV.

| Path (Å) | x | y | z | Energy (eV) |
| --- | --- | --- | --- | --- |
| 0.00 | 0.285 | 0.066 | -0.222 | 1.453 |
| 0.43 | 0.279 | 0.070 | -0.208 | 1.474 |
| 0.87 | 0.278 | 0.075 | -0.189 | 1.514 |
| 1.31 | 0.283 | 0.083 | -0.163 | 1.582 |
| 1.75 | 0.296 | 0.097 | -0.132 | 1.656 |
| 2.20 | 0.313 | 0.115 | -0.101 | 1.684 |
| 2.91 | 0.345 | 0.159 | -0.057 | 1.636 |
| 3.63 | 0.377 | 0.208 | -0.025 | 1.534 |
| 4.35 | 0.406 | 0.241 | -0.004 | 1.500 |

Hop 15 takes the ion from the site of atom 25 in cell [0 0 0] to that of atom 16. At the highest image its neighbours are Sb at 1.83, Cs at 3.09, Na at 3.12, O at 3.13, O at 3.19, Cs at 3.23 Å. The tries that converged had saddles at 1.673, 1.674 and 1.676 eV.

| Path (Å) | x | y | z | Energy (eV) |
| --- | --- | --- | --- | --- |
| 0.00 | 0.794 | 0.361 | 0.372 | 1.526 |
| 0.71 | 0.772 | 0.361 | 0.341 | 1.549 |
| 1.42 | 0.744 | 0.378 | 0.309 | 1.613 |
| 2.12 | 0.704 | 0.394 | 0.281 | 1.658 |
| 2.82 | 0.649 | 0.395 | 0.258 | 1.673 |
| 4.02 | 0.597 | 0.416 | 0.257 | 1.613 |
| 5.20 | 0.569 | 0.444 | 0.280 | 0.888 |
| 6.37 | 0.553 | 0.469 | 0.291 | 0.187 |
| 7.53 | 0.559 | 0.482 | 0.290 | 0.002 |

Hop 16 takes the ion from the site of atom 23 in cell [0 0 −1] to that of atom 4. At the highest image its neighbours are Sb at 1.82, Cs at 2.83, O at 3.09, O at 3.19, Cs at 3.21, Cs at 3.66 Å. The tries that converged had saddles at 1.672, 1.668 and 1.662 eV.

| Path (Å) | x | y | z | Energy (eV) |
| --- | --- | --- | --- | --- |
| 0.00 | 0.589 | 0.103 | -0.094 | 1.454 |
| 0.56 | 0.577 | 0.102 | -0.084 | 1.454 |
| 1.10 | 0.553 | 0.107 | -0.065 | 1.532 |
| 1.63 | 0.525 | 0.118 | -0.045 | 1.631 |
| 2.16 | 0.495 | 0.132 | -0.028 | 1.662 |
| 2.79 | 0.466 | 0.159 | -0.011 | 1.631 |
| 3.41 | 0.453 | 0.198 | 0.004 | 1.585 |
| 4.03 | 0.441 | 0.234 | 0.011 | 1.511 |
| 4.65 | 0.436 | 0.250 | 0.012 | 1.500 |

Hop 17 takes the ion from the site of atom 3 in cell [0 0 0] to that of atom 1. At the highest image its neighbours are Sb at 1.83, Na at 2.39, O at 3.16, O at 3.19, O at 3.21, Cs at 3.31 Å. The tries that converged had saddles at 1.856, 1.856 and 1.856 eV.

| Path (Å) | x | y | z | Energy (eV) |
| --- | --- | --- | --- | --- |
| 0.00 | 0.258 | 0.391 | 0.529 | 1.602 |
| 0.62 | 0.265 | 0.400 | 0.524 | 1.646 |
| 1.25 | 0.284 | 0.412 | 0.522 | 1.722 |
| 1.88 | 0.320 | 0.441 | 0.520 | 1.816 |
| 2.51 | 0.364 | 0.482 | 0.521 | 1.856 |
| 3.27 | 0.414 | 0.526 | 0.530 | 1.833 |
| 4.03 | 0.440 | 0.564 | 0.540 | 1.786 |
| 4.79 | 0.457 | 0.619 | 0.556 | 1.746 |
| 5.56 | 0.474 | 0.666 | 0.577 | 1.725 |

Hop 18 takes the ion from the site of atom 16 in cell [0 0 0] to that of atom 15. At the highest image its neighbours are Sb at 1.83, Na at 2.36, Cs at 3.13, O at 3.16, O at 3.16, O at 3.33 Å. The tries that converged had saddles at 1.619, 1.615 and 1.620 eV.

| Path (Å) | x | y | z | Energy (eV) |
| --- | --- | --- | --- | --- |
| 0.00 | 0.477 | 0.362 | 0.296 | 1.601 |
| 0.45 | 0.478 | 0.351 | 0.312 | 1.608 |
| 0.89 | 0.483 | 0.337 | 0.327 | 1.615 |
| 1.33 | 0.490 | 0.324 | 0.343 | 1.615 |
| 1.75 | 0.496 | 0.315 | 0.360 | 1.609 |
| 2.15 | 0.504 | 0.312 | 0.381 | 1.599 |
| 2.55 | 0.512 | 0.315 | 0.402 | 1.576 |
| 2.95 | 0.518 | 0.319 | 0.418 | 1.548 |
| 3.34 | 0.521 | 0.321 | 0.427 | 1.526 |

Hop 19 takes the ion from the site of atom 25 in cell [0 0 0] to that of atom 14. At the highest image its neighbours are Sb at 1.83, Cs at 3.08, Cs at 3.12, O at 3.14, O at 3.18, Cs at 3.26 Å. The tries that converged had saddles at 1.728, 1.725 and 1.726 eV.

| Path (Å) | x | y | z | Energy (eV) |
| --- | --- | --- | --- | --- |
| 0.00 | 0.812 | 0.366 | 0.387 | 1.725 |
| 0.73 | 0.818 | 0.378 | 0.393 | 1.710 |
| 1.46 | 0.827 | 0.407 | 0.411 | 1.703 |
| 2.18 | 0.833 | 0.458 | 0.437 | 1.708 |
| 2.89 | 0.826 | 0.492 | 0.453 | 1.600 |
| 3.59 | 0.814 | 0.511 | 0.465 | 1.193 |
| 4.28 | 0.803 | 0.530 | 0.478 | 0.424 |
| 4.96 | 0.798 | 0.553 | 0.490 | 0.060 |
| 5.64 | 0.792 | 0.573 | 0.500 | 0.001 |

Hop 20 takes the ion from the site of atom 28 in cell [0 0 0] to that of atom 27. At the highest image its neighbours are Sb at 1.82, Cs at 2.82, Cs at 3.12, O at 3.14, O at 3.16, Cs at 3.53 Å. The tries that converged had saddles at 1.683, 1.687 and 1.691 eV.

| Path (Å) | x | y | z | Energy (eV) |
| --- | --- | --- | --- | --- |
| 0.00 | 0.504 | 0.666 | 0.174 | 1.499 |
| 0.64 | 0.521 | 0.695 | 0.198 | 1.534 |
| 1.28 | 0.546 | 0.741 | 0.226 | 1.618 |
| 1.95 | 0.572 | 0.789 | 0.249 | 1.655 |
| 2.62 | 0.613 | 0.836 | 0.260 | 1.683 |
| 3.20 | 0.655 | 0.875 | 0.258 | 1.648 |
| 3.77 | 0.689 | 0.907 | 0.249 | 1.554 |
| 4.33 | 0.706 | 0.923 | 0.236 | 1.491 |
| 4.89 | 0.712 | 0.929 | 0.225 | 1.458 |

Hop 21 takes the ion from the site of atom 28 in cell [0 0 0] to that of atom 26. At the highest image its neighbours are Sb at 1.82, Cs at 2.85, O at 3.10, O at 3.21, O at 3.33, Cs at 3.35 Å. The tries that converged had saddles at 1.820, 1.831 and 1.839 eV.

| Path (Å) | x | y | z | Energy (eV) |
| --- | --- | --- | --- | --- |
| 0.00 | 0.463 | 0.651 | 0.153 | 1.502 |
| 0.67 | 0.445 | 0.666 | 0.158 | 1.522 |
| 1.34 | 0.437 | 0.705 | 0.173 | 1.655 |
| 2.00 | 0.429 | 0.752 | 0.182 | 1.767 |
| 2.66 | 0.416 | 0.794 | 0.172 | 1.820 |
| 3.33 | 0.403 | 0.830 | 0.148 | 1.745 |
| 3.99 | 0.397 | 0.856 | 0.120 | 1.592 |
| 4.66 | 0.400 | 0.871 | 0.099 | 1.498 |
| 5.33 | 0.406 | 0.877 | 0.091 | 1.458 |

Hop 22 takes the ion from the site of atom 32 in cell [0 1 0] to that of atom 9. At the highest image its neighbours are Sb at 1.82, Cs at 2.93, O at 3.12, Cs at 3.13, O at 3.21, O at 3.53 Å. The tries that converged had saddles at 1.676, 1.670 and 1.675 eV.

| Path (Å) | x | y | z | Energy (eV) |
| --- | --- | --- | --- | --- |
| 0.00 | 0.204 | 1.066 | 0.322 | 1.437 |
| 0.55 | 0.239 | 1.056 | 0.327 | 1.465 |
| 1.10 | 0.259 | 1.028 | 0.319 | 1.557 |
| 1.67 | 0.271 | 0.991 | 0.308 | 1.622 |
| 2.25 | 0.284 | 0.953 | 0.304 | 1.644 |
| 2.83 | 0.302 | 0.918 | 0.313 | 1.670 |
| 3.40 | 0.315 | 0.884 | 0.328 | 1.637 |
| 3.98 | 0.325 | 0.854 | 0.345 | 1.561 |
| 4.56 | 0.334 | 0.840 | 0.364 | 1.536 |

Hop 23 takes the ion from the site of atom 13 in cell [−1 0 0] to that of atom 12. At the highest image its neighbours are Sb at 1.82, Cs at 2.87, O at 3.15, O at 3.18, Cs at 3.25, Cs at 3.37 Å. The tries that converged had saddles at 1.536, 1.536 and 1.536 eV.

| Path (Å) | x | y | z | Energy (eV) |
| --- | --- | --- | --- | --- |
| 0.00 | -0.054 | 0.124 | 0.058 | 1.536 |
| 0.68 | -0.017 | 0.140 | 0.094 | 1.534 |
| 1.36 | 0.020 | 0.163 | 0.140 | 1.510 |
| 2.03 | 0.062 | 0.191 | 0.181 | 1.470 |
| 2.72 | 0.101 | 0.221 | 0.212 | 1.451 |
| 3.41 | 0.118 | 0.239 | 0.224 | 1.469 |
| 4.11 | 0.130 | 0.258 | 0.233 | 1.473 |
| 4.80 | 0.155 | 0.311 | 0.257 | 1.463 |
| 5.49 | 0.168 | 0.354 | 0.276 | 1.441 |

Hop 24 takes the ion from the site of atom 32 in cell [0 1 0] to that of atom 30. At the highest image its neighbours are Sb at 1.82, Cs at 2.83, O at 3.16, O at 3.18, Cs at 3.38, Cs at 3.82 Å. The tries that converged had saddles at 1.592, 1.592 and 1.587 eV.

| Path (Å) | x | y | z | Energy (eV) |
| --- | --- | --- | --- | --- |
| 0.00 | 0.203 | 1.067 | 0.334 | 1.395 |
| 0.59 | 0.209 | 1.079 | 0.369 | 1.395 |
| 1.17 | 0.220 | 1.091 | 0.407 | 1.372 |
| 1.75 | 0.236 | 1.096 | 0.433 | 1.374 |
| 2.31 | 0.235 | 1.080 | 0.453 | 1.462 |
| 2.87 | 0.228 | 1.054 | 0.473 | 1.556 |
| 3.42 | 0.215 | 1.020 | 0.489 | 1.587 |
| 4.00 | 0.190 | 0.980 | 0.498 | 1.558 |
| 4.57 | 0.164 | 0.943 | 0.498 | 1.535 |

Hop 25 takes the ion from the site of atom 29 in cell [0 0 0] to that of atom 2. At the highest image its neighbours are Sb at 1.93, Na at 2.41, O at 3.06, O at 3.11, Cs at 3.16, Cs at 3.16 Å.

| Path (Å) | x | y | z | Energy (eV) |
| --- | --- | --- | --- | --- |
| 0.00 | 0.557 | 0.742 | 0.975 | 1.526 |
| 1.19 | 0.551 | 0.739 | 0.970 | 1.713 |
| 2.39 | 0.554 | 0.741 | 0.971 | 1.751 |
| 3.57 | 0.541 | 0.742 | 0.961 | 1.770 |
| 4.75 | 0.520 | 0.738 | 0.938 | 1.925 |
| 7.28 | 0.487 | 0.746 | 0.893 | 0.867 |
| 9.82 | 0.461 | 0.685 | 0.854 | 1.245 |
| 12.35 | 0.433 | 0.628 | 0.792 | 1.671 |
| 14.86 | 0.424 | 0.605 | 0.773 | 1.453 |

Hop 26 takes the ion from the site of atom 5 in cell [0 0 0] to that of atom 2. At the highest image its neighbours are Sb at 1.93, Na at 2.32, O at 3.05, O at 3.08, Cs at 3.12, Cs at 3.16 Å. The tries that converged had saddles at 1.803, 1.804 and 1.807 eV.

| Path (Å) | x | y | z | Energy (eV) |
| --- | --- | --- | --- | --- |
| 0.00 | 0.492 | 0.347 | 0.832 | 1.528 |
| 1.64 | 0.483 | 0.345 | 0.824 | 1.612 |
| 3.29 | 0.474 | 0.347 | 0.811 | 1.621 |
| 4.93 | 0.450 | 0.359 | 0.786 | 1.803 |
| 6.66 | 0.419 | 0.388 | 0.767 | 0.914 |
| 8.40 | 0.398 | 0.404 | 0.754 | 0.758 |
| 10.15 | 0.416 | 0.409 | 0.748 | 1.441 |
| 11.89 | 0.406 | 0.454 | 0.736 | 1.640 |
| 13.63 | 0.402 | 0.500 | 0.735 | 1.458 |

Hop 27 takes the ion from the site of atom 22 in cell [0 0 0] to that of atom 5. At the highest image its neighbours are Sb at 1.90, Na at 2.24, O at 3.05, O at 3.06, Cs at 3.06, O at 3.15 Å. The tries that converged had saddles at 1.721, 1.721 and 1.719 eV.

| Path (Å) | x | y | z | Energy (eV) |
| --- | --- | --- | --- | --- |
| 0.00 | 0.800 | 0.597 | 0.917 | 1.458 |
| 1.66 | 0.755 | 0.530 | 0.881 | 1.596 |
| 3.34 | 0.712 | 0.473 | 0.865 | 1.375 |
| 5.02 | 0.686 | 0.420 | 0.840 | 0.423 |
| 6.74 | 0.658 | 0.409 | 0.852 | 0.686 |
| 8.47 | 0.608 | 0.380 | 0.860 | 1.575 |
| 10.20 | 0.574 | 0.369 | 0.868 | 1.719 |
| 11.43 | 0.570 | 0.366 | 0.866 | 1.628 |
| 12.66 | 0.558 | 0.360 | 0.861 | 1.531 |

Hop 28 takes the ion from the site of atom 21 in cell [0 0 0] to that of atom 14. At the highest image its neighbours are Sb at 1.91, Na at 2.35, Cs at 3.07, O at 3.08, O at 3.11, Cs at 3.11 Å. The tries that converged had saddles at 1.880 and 1.875 eV.

| Path (Å) | x | y | z | Energy (eV) |
| --- | --- | --- | --- | --- |
| 0.00 | 0.837 | 0.641 | 0.721 | 1.725 |
| 1.56 | 0.829 | 0.625 | 0.709 | 1.695 |
| 3.12 | 0.819 | 0.604 | 0.690 | 1.875 |
| 5.48 | 0.796 | 0.554 | 0.644 | 0.487 |
| 7.83 | 0.792 | 0.513 | 0.641 | 0.133 |
| 10.15 | 0.780 | 0.513 | 0.624 | 0.419 |
| 12.45 | 0.766 | 0.547 | 0.573 | 1.670 |
| 14.76 | 0.757 | 0.578 | 0.516 | 1.448 |
| 17.07 | 0.759 | 0.588 | 0.508 | 1.537 |

Hop 29 takes the ion from the site of atom 18 in cell [0 0 0] to that of atom 1. At the highest image its neighbours are Sb at 1.92, Na at 2.31, O at 3.02, Cs at 3.06, Cs at 3.12, O at 3.14 Å. The tries that converged had saddles at 1.821, 1.821 and 1.820 eV.

| Path (Å) | x | y | z | Energy (eV) |
| --- | --- | --- | --- | --- |
| 0.00 | 0.750 | 0.933 | 0.667 | 1.601 |
| 1.30 | 0.693 | 0.894 | 0.621 | 1.679 |
| 2.61 | 0.642 | 0.857 | 0.572 | 1.714 |
| 3.92 | 0.602 | 0.834 | 0.578 | 1.820 |
| 6.01 | 0.551 | 0.804 | 0.583 | 0.629 |
| 8.12 | 0.531 | 0.772 | 0.593 | 0.980 |
| 10.22 | 0.487 | 0.705 | 0.587 | 1.446 |
| 12.32 | 0.488 | 0.690 | 0.590 | 1.444 |
| 14.41 | 0.489 | 0.688 | 0.592 | 1.537 |

Hop 30 takes the ion from the site of atom 17 in cell [−1 0 0] to that of atom 7. At the highest image its neighbours are Sb at 1.90, Cs at 2.99, Cs at 3.00, O at 3.03, Cs at 3.05, O at 3.06 Å. The tries that converged had saddles at 1.510, 1.510 and 1.507 eV.

| Path (Å) | x | y | z | Energy (eV) |
| --- | --- | --- | --- | --- |
| 0.00 | -0.004 | 0.265 | 0.748 | 1.442 |
| 1.48 | -0.010 | 0.270 | 0.749 | 1.480 |
| 2.96 | -0.046 | 0.320 | 0.754 | 1.455 |
| 4.44 | -0.085 | 0.366 | 0.757 | 0.307 |
| 5.92 | -0.110 | 0.384 | 0.754 | 0.114 |
| 7.40 | -0.060 | 0.423 | 0.779 | 0.821 |
| 8.88 | -0.006 | 0.492 | 0.817 | 1.507 |
| 10.07 | 0.019 | 0.521 | 0.833 | 1.421 |
| 11.26 | 0.039 | 0.551 | 0.848 | 1.341 |

Hop 31 takes the ion from the site of atom 29 in cell [0 0 0] to that of atom 22. At the highest image its neighbours are Sb at 1.91, Na at 2.29, O at 2.96, Cs at 2.97, Cs at 3.03, O at 3.07 Å. The tries that converged had saddles at 1.735, 1.735 and 1.734 eV.

| Path (Å) | x | y | z | Energy (eV) |
| --- | --- | --- | --- | --- |
| 0.00 | 0.614 | 0.749 | 1.004 | 1.531 |
| 2.00 | 0.665 | 0.743 | 1.003 | 1.693 |
| 3.98 | 0.719 | 0.732 | 0.989 | 0.985 |
| 5.94 | 0.753 | 0.721 | 0.980 | 0.669 |
| 7.88 | 0.785 | 0.692 | 0.969 | 1.734 |
| 8.64 | 0.796 | 0.680 | 0.966 | 1.650 |
| 9.39 | 0.809 | 0.664 | 0.963 | 1.526 |
| 10.15 | 0.821 | 0.646 | 0.962 | 1.455 |
| 10.91 | 0.823 | 0.639 | 0.955 | 1.454 |

Hop 32 takes the ion from the site of atom 20 in cell [1 −1 −1] to that of atom 13. At the highest image its neighbours are Sb at 1.93, Cs at 2.90, Cs at 2.93, Cs at 3.03, Sb at 3.03, O at 3.07 Å. The tries that converged had saddles at 1.873, 1.873 and 1.873 eV.

| Path (Å) | x | y | z | Energy (eV) |
| --- | --- | --- | --- | --- |
| 0.00 | 1.043 | -0.117 | -0.046 | 1.440 |
| 1.57 | 1.044 | -0.116 | -0.047 | 1.471 |
| 3.11 | 1.051 | -0.098 | -0.028 | 1.566 |
| 4.64 | 1.043 | -0.060 | -0.010 | 1.873 |
| 6.68 | 1.016 | -0.008 | 0.002 | 1.243 |
| 8.74 | 0.961 | 0.023 | -0.002 | 1.455 |
| 10.81 | 0.947 | 0.089 | 0.021 | 1.682 |
| 12.90 | 0.952 | 0.120 | 0.048 | 1.433 |
| 15.03 | 0.957 | 0.117 | 0.046 | 1.440 |

Hop 34 takes the ion from the site of atom 27 in cell [0 −1 0] to that of atom 19. At the highest image its neighbours are Sb at 1.92, Cs at 2.92, Cs at 3.01, Cs at 3.05, O at 3.06, O at 3.06 Å. The tries that converged had saddles at 1.885 and 1.886 eV.

| Path (Å) | x | y | z | Energy (eV) |
| --- | --- | --- | --- | --- |
| 0.00 | 0.718 | -0.053 | 0.231 | 1.397 |
| 2.25 | 0.716 | -0.057 | 0.244 | 1.503 |
| 4.50 | 0.695 | -0.061 | 0.299 | 1.885 |
| 6.59 | 0.673 | -0.048 | 0.356 | 0.939 |
| 8.69 | 0.651 | -0.066 | 0.385 | 0.719 |
| 10.78 | 0.711 | -0.032 | 0.427 | 1.643 |
| 12.88 | 0.783 | 0.013 | 0.477 | 1.631 |
| 14.97 | 0.823 | 0.046 | 0.490 | 1.654 |
| 17.05 | 0.846 | 0.065 | 0.504 | 1.501 |

Hop 35 takes the ion from the site of atom 30 in cell [1 −1 0] to that of atom 19. At the highest image its neighbours are Sb at 1.91, Cs at 2.92, O at 3.02, Cs at 3.03, Cs at 3.07, O at 3.08 Å. The tries that converged had saddles at 1.498, 1.497 and 1.510 eV.

| Path (Å) | x | y | z | Energy (eV) |
| --- | --- | --- | --- | --- |
| 0.00 | 1.114 | -0.053 | 0.484 | 1.400 |
| 1.63 | 1.070 | -0.031 | 0.479 | 1.445 |
| 3.25 | 1.032 | -0.016 | 0.489 | 1.298 |
| 4.85 | 1.012 | -0.002 | 0.500 | 0.215 |
| 6.45 | 0.981 | 0.007 | 0.502 | 0.694 |
| 8.04 | 0.943 | 0.027 | 0.519 | 1.497 |
| 8.83 | 0.928 | 0.033 | 0.521 | 1.443 |
| 9.61 | 0.906 | 0.043 | 0.518 | 1.389 |
| 10.40 | 0.887 | 0.053 | 0.516 | 1.397 |

Hop 36 takes the ion from the site of atom 26 in cell [0 0 1] to that of atom 20. At the highest image its neighbours are Sb at 1.92, O at 2.98, Cs at 3.05, Cs at 3.06, Cs at 3.13, O at 3.14 Å.

| Path (Å) | x | y | z | Energy (eV) |
| --- | --- | --- | --- | --- |
| 0.00 | 0.408 | 0.891 | 1.099 | 1.439 |
| 2.09 | 0.369 | 0.864 | 1.078 | 1.556 |
| 4.17 | 0.294 | 0.812 | 1.036 | 1.491 |
| 6.26 | 0.235 | 0.761 | 1.003 | 0.797 |
| 8.35 | 0.175 | 0.817 | 0.994 | 1.802 |
| 9.18 | 0.145 | 0.840 | 0.991 | 1.688 |
| 10.01 | 0.120 | 0.860 | 0.985 | 1.576 |
| 10.85 | 0.109 | 0.867 | 0.978 | 1.524 |
| 11.68 | 0.091 | 0.870 | 0.965 | 1.501 |

Hop 37 takes the ion from the site of atom 15 in cell [0 0 0] to that of atom 3. At the highest image its neighbours are Sb at 1.88, Na at 2.18, Cs at 2.94, O at 3.05, O at 3.06, O at 3.06 Å. The tries that converged had saddles at 1.727, 1.729 and 1.723 eV.

| Path (Å) | x | y | z | Energy (eV) |
| --- | --- | --- | --- | --- |
| 0.00 | 0.531 | 0.342 | 0.432 | 1.723 |
| 1.34 | 0.546 | 0.353 | 0.466 | 1.691 |
| 2.69 | 0.523 | 0.395 | 0.481 | 1.676 |
| 4.03 | 0.489 | 0.430 | 0.496 | 0.752 |
| 5.37 | 0.471 | 0.429 | 0.500 | 0.002 |
| 6.71 | 0.455 | 0.436 | 0.502 | 0.398 |
| 8.04 | 0.405 | 0.423 | 0.514 | 1.592 |
| 9.34 | 0.336 | 0.396 | 0.524 | 1.641 |
| 10.64 | 0.267 | 0.382 | 0.524 | 1.601 |

Hop 41 takes the ion from the site of atom 17 in cell [−1 0 0] to that of atom 6. At the highest image its neighbours are Sb at 1.92, Cs at 2.86, Cs at 2.89, O at 3.06, O at 3.09, O at 3.11 Å. The tries that converged had saddles at 1.731, 1.729 and 1.730 eV.

| Path (Å) | x | y | z | Energy (eV) |
| --- | --- | --- | --- | --- |
| 0.00 | 0.011 | 0.236 | 0.742 | 1.496 |
| 1.32 | 0.032 | 0.225 | 0.742 | 1.539 |
| 2.64 | 0.063 | 0.210 | 0.744 | 1.607 |
| 3.96 | 0.114 | 0.193 | 0.755 | 1.399 |
| 5.27 | 0.144 | 0.172 | 0.754 | 0.754 |
| 6.56 | 0.160 | 0.159 | 0.760 | 1.023 |
| 7.86 | 0.201 | 0.158 | 0.775 | 1.729 |
| 9.58 | 0.240 | 0.116 | 0.775 | 1.467 |
| 11.31 | 0.272 | 0.063 | 0.775 | 1.341 |

Hop 42 takes the ion from the site of atom 25 in cell [0 0 0] to that of atom 19. At the highest image its neighbours are Cs at 2.52, Cs at 2.78, Cs at 2.95, Sb at 3.29, O at 3.53, O at 3.60 Å.

| Path (Å) | x | y | z | Energy (eV) |
| --- | --- | --- | --- | --- |
| 0.00 | 0.791 | 0.334 | 0.377 | 1.397 |
| 1.57 | 0.783 | 0.324 | 0.371 | 1.578 |
| 3.14 | 0.775 | 0.323 | 0.384 | 2.402 |
| 4.71 | 0.786 | 0.311 | 0.419 | 3.758 |
| 6.27 | 0.852 | 0.233 | 0.463 | 4.098 |
| 7.04 | 0.850 | 0.195 | 0.492 | 2.510 |
| 7.81 | 0.853 | 0.146 | 0.507 | 0.313 |
| 8.59 | 0.858 | 0.105 | 0.509 | 0.040 |
| 9.37 | 0.862 | 0.078 | 0.512 | 0.001 |

Hop 43 takes the ion from the site of atom 15 in cell [0 0 0] to that of atom 1. At the highest image its neighbours are Sb at 1.89, Na at 2.23, O at 2.94, Cs at 2.94, Na at 2.99, O at 3.07 Å. The tries that converged had saddles at 1.654 and 1.653 eV.

| Path (Å) | x | y | z | Energy (eV) |
| --- | --- | --- | --- | --- |
| 0.00 | 0.521 | 0.334 | 0.422 | 1.602 |
| 1.31 | 0.528 | 0.411 | 0.458 | 1.653 |
| 2.60 | 0.513 | 0.457 | 0.476 | 1.482 |
| 3.88 | 0.497 | 0.487 | 0.487 | 0.405 |
| 5.17 | 0.492 | 0.493 | 0.496 | 0.154 |
| 6.45 | 0.506 | 0.520 | 0.516 | 0.352 |
| 7.74 | 0.489 | 0.543 | 0.524 | 1.449 |
| 9.06 | 0.472 | 0.587 | 0.542 | 1.653 |
| 10.40 | 0.479 | 0.666 | 0.578 | 1.601 |

Hop 44 takes the ion from the site of atom 17 in cell [−1 0 −1] to that of atom 11. At the highest image its neighbours are Sb at 1.91, Cs at 2.87, Cs at 2.89, Cs at 2.99, O at 3.02, O at 3.11 Å.

| Path (Å) | x | y | z | Energy (eV) |
| --- | --- | --- | --- | --- |
| 0.00 | -0.004 | 0.238 | -0.260 | 1.530 |
| 1.67 | -0.005 | 0.239 | -0.226 | 1.747 |
| 3.35 | -0.026 | 0.231 | -0.180 | 2.140 |
| 4.87 | -0.038 | 0.232 | -0.139 | 1.152 |
| 6.41 | -0.022 | 0.246 | -0.110 | 1.079 |
| 7.94 | 0.033 | 0.286 | -0.063 | 2.029 |
| 9.47 | 0.099 | 0.338 | -0.010 | 1.661 |
| 11.01 | 0.140 | 0.361 | 0.025 | 1.439 |
| 12.55 | 0.171 | 0.376 | 0.057 | 1.343 |

Hop 45 takes the ion from the site of atom 28 in cell [0 0 0] to that of atom 9. At the highest image its neighbours are Sb at 1.90, Cs at 2.91, O at 3.02, Cs at 3.03, Cs at 3.04, O at 3.08 Å. The tries that converged had saddles at 1.584, 1.582 and 1.582 eV.

| Path (Å) | x | y | z | Energy (eV) |
| --- | --- | --- | --- | --- |
| 0.00 | 0.480 | 0.667 | 0.172 | 1.438 |
| 0.98 | 0.472 | 0.690 | 0.201 | 1.465 |
| 1.96 | 0.468 | 0.728 | 0.230 | 1.529 |
| 2.94 | 0.456 | 0.770 | 0.250 | 1.530 |
| 3.92 | 0.428 | 0.794 | 0.257 | 1.582 |
| 5.48 | 0.378 | 0.828 | 0.269 | 0.670 |
| 7.01 | 0.354 | 0.838 | 0.286 | 0.510 |
| 8.53 | 0.330 | 0.833 | 0.319 | 1.428 |
| 10.04 | 0.316 | 0.830 | 0.349 | 1.458 |

Hop 46 takes the ion from the site of atom 26 in cell [0 0 1] to that of atom 7. At the highest image its neighbours are Sb at 1.90, Cs at 2.90, Cs at 2.90, O at 3.03, O at 3.07, O at 3.15 Å. The tries that converged had saddles at 1.868 and 1.857 eV.

| Path (Å) | x | y | z | Energy (eV) |
| --- | --- | --- | --- | --- |
| 0.00 | 0.407 | 0.886 | 1.099 | 1.442 |
| 1.34 | 0.363 | 0.837 | 1.068 | 1.606 |
| 2.68 | 0.323 | 0.788 | 1.037 | 1.857 |
| 4.24 | 0.271 | 0.750 | 1.008 | 0.881 |
| 5.80 | 0.251 | 0.699 | 0.985 | 0.462 |
| 7.37 | 0.217 | 0.688 | 0.963 | 0.799 |
| 8.94 | 0.144 | 0.643 | 0.917 | 1.660 |
| 10.52 | 0.072 | 0.587 | 0.867 | 1.502 |
| 12.13 | 0.066 | 0.584 | 0.863 | 1.501 |

Hop 48 takes the ion from the site of atom 29 in cell [0 0 0] to that of atom 5. At the highest image its neighbours are Sb at 1.93, Na at 2.25, Na at 2.69, Cs at 2.96, O at 2.97, Cs at 2.97 Å.

| Path (Å) | x | y | z | Energy (eV) |
| --- | --- | --- | --- | --- |
| 0.00 | 0.564 | 0.756 | 0.996 | 1.458 |
| 1.36 | 0.552 | 0.727 | 1.001 | 1.573 |
| 2.71 | 0.541 | 0.669 | 1.014 | 1.794 |
| 4.07 | 0.528 | 0.618 | 1.023 | 2.102 |
| 5.43 | 0.520 | 0.578 | 1.020 | 2.372 |
| 7.79 | 0.501 | 0.503 | 1.000 | 1.353 |
| 10.14 | 0.498 | 0.443 | 0.971 | 2.336 |
| 12.46 | 0.505 | 0.390 | 0.916 | 1.780 |
| 14.77 | 0.506 | 0.329 | 0.830 | 1.454 |

A hop's forward barrier is its saddle less its start, and its backward one the saddle less its end. The last column is the furthest that any other atom ends from where it began, which is large when the hop rearranges its surroundings.

| Hop | Length (Å) | Start (eV) | Saddle (eV) | End (eV) | Forward (eV) | Back (eV) | Steps | Others move (Å) |
| --- | --- | --- | --- | --- | --- | --- | --- | --- |
| 1 | 3.02 | 1.502 | 1.534 | 1.497 | 0.032 | 0.036 | 54 | 0.41 |
| 2 | 3.02 | 1.397 | 1.440 | 1.342 | 0.043 | 0.097 | 75 | 0.70 |
| 3 | 3.04 | 1.442 | 1.493 | 1.440 | 0.052 | 0.053 | 60 | 0.56 |
| 4 | 3.04 | 1.341 | 1.557 | 1.536 | 0.216 | 0.021 | 79 | 0.64 |
| 5 | 3.05 | 1.602 | 1.661 | 0.000 | 0.059 | 1.661 | 202 | 1.53 |
| 6 | 3.05 | 1.726 | 1.790 | 1.527 | 0.064 | 0.263 | 110 | 0.81 |
| 7 | 3.05 | 1.438 | 1.502 | 1.397 | 0.064 | 0.104 | 58 | 0.53 |
| 8 | 3.05 | 1.439 | 1.575 | 1.341 | 0.136 | 0.234 | 90 | 0.92 |
| 9 | 3.05 | 1.530 | 1.660 | 1.536 | 0.130 | 0.123 | 90 | 1.73 |
| 10 | 3.05 | 1.439 | 1.595 | 1.536 | 0.156 | 0.058 | 140 | 1.38 |
| 11 | 3.06 | 1.441 | 1.614 | 1.531 | 0.172 | 0.082 | 353 | 1.37 |
| 12 | 3.06 | 1.439 | 1.738 | 1.531 | 0.299 | 0.207 | 100 | 1.28 |
| 13 | 3.06 | 1.452 | 1.458 | 1.458 | 0.006 | 0.000 | 60 | 0.46 |
| 14 | 3.06 | 1.453 | 1.684 | 1.500 | 0.231 | 0.185 | 89 | 0.92 |
| 15 | 3.06 | 1.526 | 1.673 | 0.002 | 0.147 | 1.672 | 178 | 1.64 |
| 16 | 3.07 | 1.454 | 1.662 | 1.500 | 0.208 | 0.162 | 153 | 0.75 |
| 17 | 3.07 | 1.602 | 1.856 | 1.725 | 0.254 | 0.131 | 235 | 1.80 |
| 18 | 3.07 | 1.601 | 1.615 | 1.526 | 0.014 | 0.090 | 75 | 1.14 |
| 19 | 3.08 | 1.725 | 1.725 | 0.001 | 0.000 | 1.724 | 193 | 1.47 |
| 20 | 3.08 | 1.499 | 1.683 | 1.458 | 0.184 | 0.225 | 89 | 1.81 |
| 21 | 3.10 | 1.502 | 1.820 | 1.458 | 0.319 | 0.362 | 107 | 1.84 |
| 22 | 3.12 | 1.437 | 1.670 | 1.536 | 0.233 | 0.134 | 110 | 0.78 |
| 23 | 3.13 | 1.536 | 1.536 | 1.441 | 0.000 | 0.095 | 152 | 1.39 |
| 24 | 3.13 | 1.395 | 1.587 | 1.535 | 0.192 | 0.052 | 97 | 0.71 |
| 25 | 3.27 | 1.526 | 1.925 | 1.453 | 0.398 | 0.471 | 384 | 0.73 |
| 26 | 3.42 | 1.528 | 1.803 | 1.458 | 0.276 | 0.345 | 371 | 1.74 |
| 27 | 3.42 | 1.458 | 1.719 | 1.531 | 0.261 | 0.189 | 381 | 1.77 |
| 28 | 3.44 | 1.725 | 1.875 | 1.537 | 0.150 | 0.338 | 361 | 1.30 |
| 29 | 3.47 | 1.601 | 1.820 | 1.537 | 0.219 | 0.284 | 300 | 1.55 |
| 30 | 3.47 | 1.442 | 1.507 | 1.341 | 0.065 | 0.166 | 301 | 0.55 |
| 31 | 3.52 | 1.531 | 1.734 | 1.454 | 0.204 | 0.281 | 193 | 0.77 |
| 32 | 3.59 | 1.440 | 1.873 | 1.440 | 0.434 | 0.433 | 375 | 0.54 |
| 33 | 3.62 | did not converge |  |  |  |  |  |  |
| 34 | 3.74 | 1.397 | 1.885 | 1.501 | 0.488 | 0.384 | 395 | 0.64 |
| 35 | 3.77 | 1.400 | 1.497 | 1.397 | 0.097 | 0.100 | 259 | 0.38 |
| 36 | 3.78 | 1.439 | 1.802 | 1.501 | 0.363 | 0.301 | 288 | 0.58 |
| 37 | 3.84 | 1.723 | 1.723 | 1.601 | 0.000 | 0.122 | 176 | 1.43 |
| 38 | 3.88 | did not converge |  |  |  |  |  |  |
| 39 | 3.94 | did not converge |  |  |  |  |  |  |
| 40 | 4.06 | did not converge |  |  |  |  |  |  |
| 41 | 4.11 | 1.496 | 1.729 | 1.341 | 0.233 | 0.388 | 218 | 0.63 |
| 42 | 4.15 | 1.397 | 4.098 | 0.001 | 2.701 | 4.097 | 264 | 1.62 |
| 43 | 4.17 | 1.602 | 1.653 | 1.601 | 0.052 | 0.052 | 183 | 1.56 |
| 44 | 4.18 | 1.530 | 2.140 | 1.343 | 0.610 | 0.797 | 222 | 1.12 |
| 45 | 4.20 | 1.438 | 1.582 | 1.458 | 0.143 | 0.124 | 208 | 1.66 |
| 46 | 4.21 | 1.442 | 1.857 | 1.501 | 0.415 | 0.356 | 197 | 0.60 |
| 47 | 4.23 | did not converge |  |  |  |  |  |  |
| 48 | 4.24 | 1.458 | 2.372 | 1.454 | 0.914 | 0.918 | 215 | 1.79 |

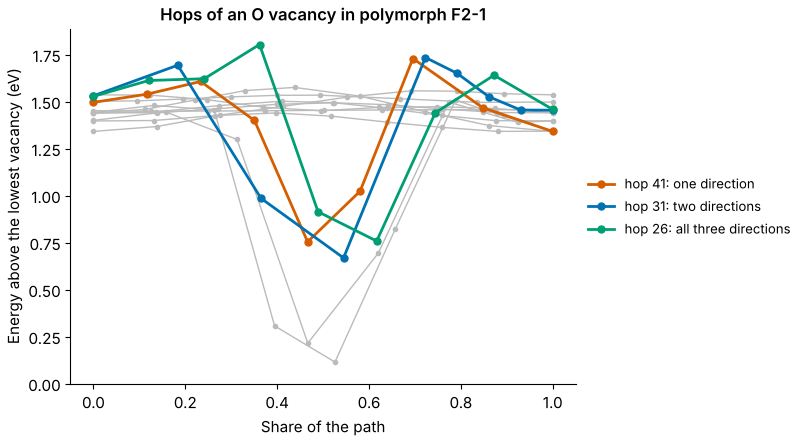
The energy along the ten lowest hops of an O vacancy in polymorph F2-1, and 3 more that open a way across, with a point for each image of the band. The coloured ones are those that first open a way across the crystal.

The ends also give a vacancy's energy on each kind of site. Where the lowest and highest differ, the vacancy can relax in more than one way.

| Atoms | Lowest end (eV) | Highest end (eV) |
| --- | --- | --- |
| 8 and 25 | 0.000 | 0.002 |
| 17 and 31 | 1.341 | 1.343 |
| 19 and 30 | 1.395 | 1.400 |
| 9 and 24 | 1.437 | 1.439 |
| 7 and 10 | 1.439 | 1.442 |
| 13 and 20 | 1.439 | 1.441 |
| 4 and 29 | 1.452 | 1.454 |
| 5 and 28 | 1.458 | 1.458 |
| 6 and 27 | 1.496 | 1.501 |
| 23 and 26 | 1.500 | 1.502 |
| 2 and 16 | 1.526 | 1.528 |
| 11 and 22 | 1.530 | 1.531 |
| 18 and 32 | 1.535 | 1.537 |
| 12 and 21 | 1.536 | 1.537 |
| 1 and 15 | 1.601 | 1.602 |
| 3 and 14 | 1.723 | 1.726 |

An easy hop may only rattle a vacancy between two sites. So the hops and their copies under the symmetry were added in order of their saddles, until they joined a site to its own image in another cell. That saddle, measured from the lowest vacancy, is the barrier to crossing the crystal.

| Crosses | Barrier (eV) | Set by hop |
| --- | --- | --- |
| along [1 0 0] | 1.729 | 41 |
| within the (0 1 −1) planes | 1.734 | 31 |
| in all three directions | 1.803 | 26 |

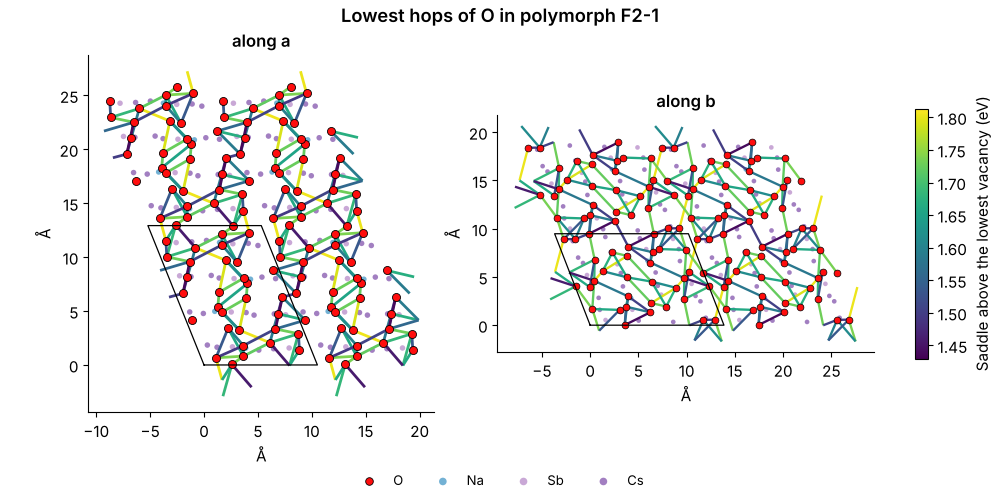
The O sites of polymorph F2-1 (outlined) and the hops between them whose saddles lie at most 1.80 eV above the lowest vacancy, drawn as straight lines and coloured by that height. They cross the crystal in all three directions. The black outline is the smallest cell (a, b, c = 10.63, 10.99, 14.41 Å; α, β, γ = 106°, 105°, 107°), whose axes needn't be the conventional cell's. Hops that overlap in projection may lie at different depths.

A vacancy's strain and charge reach its images, so the limiting hops were found again in 2×2×2 cells (512 sites, 19.0 Å wide). The largest of the changes in a hop's forward barrier, its backward barrier and its saddle's height above the band's lowest point is taken as the error, or 0.01 eV if it's less.

| Hop | The band's energies in the larger box (eV) | Forward and back there (eV) | In the first box (eV) |
| --- | --- | --- | --- |
| 26 | 0.000, 0.089, 0.099, 0.256, -0.692, -0.828, 0.035, 0.082, -0.038 | 0.256, 0.294 | 0.276, 0.345 |
| 31 | 0.000, 0.122, 0.047, -0.936, -0.657, 0.257, 0.117, -0.031, -0.059 | 0.257, 0.315 | 0.204, 0.281 |
| 41 | 0.000, 0.053, 0.144, -0.148, -0.792, -0.437, 0.225, -0.017, -0.141 | 0.225, 0.366 | 0.233, 0.388 |

An O vacancy crosses the crystal along [1 0 0] over 1.73 ± 0.04 eV, within the (0 1 −1) planes over 1.73 ± 0.13 eV and in all three directions over 1.80 ± 0.05 eV. The error is the change in the limiting hop's own barrier in a larger box,
  though a way in more directions may need an earlier row's hop too, and share its error. It leaves out any change in that hop's height above the lowest vacancy, and the potential's own error. Of the 48 bands, 5 did not converge and are left out, so an easier way may exist.

With no vacancies put in, the molecular dynamics of the perfect crystal resolved a D for O at 600, 875, 1150 and 1450 K (only as an upper limit at 600, 875, 1150 and 1450 K). At 1450 K it was at most 1.0 × 10⁻⁶ cm²/s, with 87 of 128 atoms beyond 2 Å and 0 beyond 6 Å. Of the other atoms 66% went beyond 2 Å, so this may be a part of the box that slid, and not this ion's own motion.

No run with vacancies was made.

Further known sources of error: forms, sites, paths or phases that the search missed.

